# Simulated properties of Ho2Re3H18, polymorph S1-distorted

The nominal charges in Ho2Re3H18 are Ho +3, Re +4 and H -1. A structure search gave the polymorphs and their orderings their names. These logs supplement a report on the compound, whose other calculations supply the inputs that aren't derived here.

## Charges and bonding of Ho2Re3H18 in polymorph S1-distorted

It is one ordered structure, in space group C2. This is polymorph S1 after its Re chains have paired. The k-meshes are about four times as fine along the chains, a₃, as across them.

Bader's analysis divides space at the surfaces across which the electron density has no gradient, so that each nucleus has a basin. The basins were found in the density of all electrons, rebuilt from the projector-augmented waves, with the weights of Yu and Trinkle in critic2. The smooth valence density was then added up in them, since a grid can't resolve the cusps at the nuclei.

The cell has 46 atoms, and these vectors in Å, which fix the axes x, y and z and all fractional coordinates: a₁ = (5.1519, -3.7064, 0.0311); a₂ = (5.1519, 3.7064, 0.0311); a₃ = (-1.8075, 0.0000, 9.4119). The 4f electrons of Ho are kept in the core, so their levels, moments and transitions are left out. The density is that of r²SCAN+rVV10 in VASP at 600 eV, on a 4×4×10 mesh of k-points, and is tabulated on a grid of 96×96×144 points.

```
       N       E                     dE             d eps       ncg     rms          rms(c)
DAV:   1    -0.586658106033E+03   -0.58666E+03   -0.60267E+00 20000   0.129E+01    0.342E+01
DAV:   2    -0.586609493948E+03    0.48612E-01   -0.26215E-01 21552   0.239E+00    0.333E+01
DAV:   3    -0.586595509639E+03    0.13984E-01   -0.45462E-02 22200   0.929E-01    0.264E+01
DAV:   4    -0.586601125707E+03   -0.56161E-02   -0.24067E-02 21296   0.750E-01    0.149E+00
DAV:   5    -0.586596188968E+03    0.49367E-02   -0.72490E-03 23224   0.395E-01    0.455E-01
DAV:   6    -0.586596232003E+03   -0.43035E-04   -0.18973E-03 22040   0.150E-01    0.389E-01
DAV:   7    -0.586596226188E+03    0.58152E-05   -0.16903E-04 20528   0.571E-02    0.184E-01
DAV:   8    -0.586596218215E+03    0.79732E-05   -0.90666E-06  9928   0.249E-02
   1 F= -.58659622E+03 E0= -.58659622E+03  d E =-.127548E-07
```

This is critic2's table, with the atoms in order of atomic number. Volumes are in bohr³, each of 0.14818 Å³. The last column has the valence electrons in each basin, and the columns cp, ncp and mult, which label the sites, aren't used. Nor are Pop and Lap, the sums of the whole density and its Laplacian, which the cusps spoil.

```
* Integrated atomic properties
# Integrable properties 1 to 4
# Id   cp   ncp   Name  Z   mult     Volume            Pop             Lap          electrons
  1    1    1      H    1   --   3.33788614E+01  1.30512207E+00  9.86642804E-01  1.30246890E+00
  2    2    2      H    1   --   3.75034926E+01  1.37047827E+00  4.60387792E+00  1.36224803E+00
  3    3    3      H    1   --   3.61061911E+01  1.43583419E+00 -8.93018277E+00  1.42637607E+00
  4    4    4      H    1   --   4.57630801E+01  1.19806493E+00  1.20962108E-01  1.19640757E+00
  5    5    5      H    1   --   3.26431979E+01  1.32479048E+00  1.00723174E+00  1.32167994E+00
  6    6    6      H    1   --   4.32600654E+01  1.32420981E+00  6.57568561E+00  1.31967469E+00
  7    7    7      H    1   --   3.58576151E+01  1.34416201E+00 -4.99967562E-02  1.34181905E+00
  8    8    8      H    1   --   4.23711961E+01  1.34178778E+00 -7.96937138E-01  1.33709138E+00
  9    9    9      H    1   --   3.65148114E+01  1.43933911E+00 -8.60050366E-01  1.42994621E+00
  10   10   1      H    1   --   3.33788614E+01  1.30512207E+00  9.86642804E-01  1.30246890E+00
  11   11   10     H    1   --   4.38756664E+01  1.30289656E+00  1.47812243E+00  1.29846630E+00
  12   12   11     H    1   --   3.72796584E+01  1.38437966E+00 -4.88190118E-02  1.37642452E+00
  13   13   12     H    1   --   4.37093967E+01  1.32409974E+00 -3.41136531E-01  1.31972074E+00
  14   14   9      H    1   --   3.65148114E+01  1.43933911E+00 -8.60050366E-01  1.42994621E+00
  15   15   2      H    1   --   3.75034926E+01  1.37047827E+00  4.60387792E+00  1.36224803E+00
  16   16   13     H    1   --   3.80776308E+01  1.37278499E+00  9.85304047E-01  1.36456293E+00
  17   17   13     H    1   --   3.80776308E+01  1.37278499E+00  9.85304045E-01  1.36456293E+00
  18   18   14     H    1   --   4.64649304E+01  1.19672074E+00 -2.73161853E-01  1.19520300E+00
  19   19   11     H    1   --   3.72796584E+01  1.38437966E+00 -4.88190118E-02  1.37642452E+00
  20   20   10     H    1   --   4.38756664E+01  1.30289656E+00  1.47812241E+00  1.29846630E+00
  21   21   15     H    1   --   4.36389098E+01  1.29602311E+00 -1.03861361E+00  1.29165972E+00
  22   22   16     H    1   --   3.76941061E+01  1.38319932E+00  6.07169534E+00  1.37538549E+00
  23   23   8      H    1   --   4.23711961E+01  1.34178778E+00 -7.96937138E-01  1.33709138E+00
  24   24   16     H    1   --   3.76941061E+01  1.38319932E+00  6.07169534E+00  1.37538549E+00
  25   25   3      H    1   --   3.61061911E+01  1.43583419E+00 -8.93018277E+00  1.42637607E+00
  26   26   15     H    1   --   4.36389098E+01  1.29602311E+00 -1.03861363E+00  1.29165972E+00
  27   27   17     H    1   --   4.29084452E+01  1.34777750E+00 -3.72594607E+00  1.34292244E+00
  28   28   4      H    1   --   4.57630801E+01  1.19806493E+00  1.20962108E-01  1.19640757E+00
  29   29   12     H    1   --   4.37093967E+01  1.32409974E+00 -3.41136531E-01  1.31972074E+00
  30   30   5      H    1   --   3.26431979E+01  1.32479048E+00  1.00723174E+00  1.32167994E+00
  31   31   18     H    1   --   3.57215346E+01  1.34498437E+00 -5.90325535E-01  1.34259357E+00
  32   32   6      H    1   --   4.32600654E+01  1.32420981E+00  6.57568562E+00  1.31967469E+00
  33   33   7      H    1   --   3.58576151E+01  1.34416201E+00 -4.99967565E-02  1.34181905E+00
  34   34   17     H    1   --   4.29084452E+01  1.34777750E+00 -3.72594607E+00  1.34292244E+00
  35   35   14     H    1   --   4.64649304E+01  1.19672074E+00 -2.73161853E-01  1.19520300E+00
  36   36   18     H    1   --   3.57215346E+01  1.34498437E+00 -5.90325535E-01  1.34259357E+00
  37   37   19     Ho   67  --   1.00166570E+02  6.29724997E+01  1.05516969E+00  7.11782273E+00
  38   38   19     Ho   67  --   1.00166570E+02  6.29724997E+01  1.05516969E+00  7.11782273E+00
  39   39   20     Ho   67  --   1.00326310E+02  6.38056989E+01 -3.05477046E+00  7.12082992E+00
  40   40   20     Ho   67  --   1.00326310E+02  6.38056989E+01 -3.05477046E+00  7.12082992E+00
  41   41   21     Re   75  --   9.83172363E+01  7.42958214E+01 -8.43165989E-01  1.40908417E+01
  42   42   22     Re   75  --   1.01181131E+02  6.82981655E+01 -9.75989031E-01  1.43546449E+01
  43   43   23     Re   75  --   1.01676786E+02  7.99612405E+01 -2.96094014E-01  1.43717090E+01
  44   44   23     Re   75  --   1.01676786E+02  7.99612405E+01 -2.96094014E-01  1.43717090E+01
  45   45   22     Re   75  --   1.01181131E+02  6.82981655E+01 -9.75989031E-01  1.43546449E+01
  46   46   24     Re   75  --   9.78605122E+01  1.48249238E+02 -2.96217106E+00  1.40898440E+01
------------------------------------------------------------------------------------------------
  Sum                            2.42841692E+03  8.20693578E+02 -1.49416479E-10  1.62000000E+02
```

critic2 took 3.8 s, reading the grids included, with 16 threads (Intel(R) Xeon(R) Processor @ 2.80GHz).

The basins hold 162.000 of the cell's 162 valence electrons, and fill 359.85 of its 359.85 Å³. An atom's charge is the valence count that the calculation gives it, less the electrons N in its basin. Its radius is that of a sphere of the basin's volume.

| Site | Atoms | Fractional position | Valence | N | Charge (e) | Volume (Å³) | Radius (Å) |
| --- | --- | --- | --- | --- | --- | --- | --- |
| Ho1 | 2 | 0.595 0.078 0.071 | 9 | 7.118 | +1.882 | 14.84 | 1.52 |
| Ho2 | 2 | 0.077 0.592 0.570 | 9 | 7.121 | +1.879 | 14.87 | 1.53 |
| Re1 | 1 | 0.393 0.607 0.000 | 15 | 14.091 | +0.909 | 14.57 | 1.52 |
| Re2 | 2 | 0.110 0.068 0.136 | 15 | 14.355 | +0.645 | 14.99 | 1.53 |
| Re3 | 2 | 0.893 0.937 0.367 | 15 | 14.372 | +0.628 | 15.07 | 1.53 |
| Re4 | 1 | 0.605 0.395 0.500 | 15 | 14.090 | +0.910 | 14.50 | 1.51 |
| H1 | 2 | 0.867 0.962 0.691 | 1 | 1.302 | -0.302 | 4.95 | 1.06 |
| H2 | 2 | 0.251 0.851 0.615 | 1 | 1.362 | -0.362 | 5.56 | 1.10 |
| H3 | 2 | 0.154 0.223 0.516 | 1 | 1.426 | -0.426 | 5.35 | 1.09 |
| H4 | 2 | 0.092 0.333 0.191 | 1 | 1.196 | -0.196 | 6.78 | 1.17 |
| H5 | 2 | 0.962 0.888 0.188 | 1 | 1.322 | -0.322 | 4.84 | 1.05 |
| H6 | 2 | 0.355 0.381 0.419 | 1 | 1.320 | -0.320 | 6.41 | 1.15 |
| H7 | 2 | 0.329 0.797 0.160 | 1 | 1.342 | -0.342 | 5.31 | 1.08 |
| H8 | 2 | 0.183 0.551 0.063 | 1 | 1.337 | -0.337 | 6.28 | 1.14 |
| H9 | 2 | 0.848 0.773 0.985 | 1 | 1.430 | -0.430 | 5.41 | 1.09 |
| H10 | 2 | 0.487 0.461 0.140 | 1 | 1.298 | -0.298 | 6.50 | 1.16 |
| H11 | 2 | 0.345 0.102 0.233 | 1 | 1.376 | -0.376 | 5.52 | 1.10 |
| H12 | 2 | 0.643 0.622 0.080 | 1 | 1.320 | -0.320 | 6.48 | 1.16 |
| H13 | 2 | 0.745 0.147 0.883 | 1 | 1.365 | -0.365 | 5.64 | 1.10 |
| H14 | 2 | 0.917 0.674 0.305 | 1 | 1.195 | -0.195 | 6.89 | 1.18 |
| H15 | 2 | 0.461 0.488 0.641 | 1 | 1.292 | -0.292 | 6.47 | 1.16 |
| H16 | 2 | 0.661 0.898 0.270 | 1 | 1.375 | -0.375 | 5.59 | 1.10 |
| H17 | 2 | 0.813 0.455 0.436 | 1 | 1.343 | -0.343 | 6.36 | 1.15 |
| H18 | 2 | 0.669 0.204 0.341 | 1 | 1.343 | -0.343 | 5.29 | 1.08 |

For an error bar the charges were found again in r²SCAN with lighter settings: 500 eV, a 2×2×5 mesh, a grid of 80×80×120 points and no rVV10.

```
* Integrated atomic properties
# Integrable properties 1 to 4
# Id   cp   ncp   Name  Z   mult     Volume            Pop             Lap          electrons
  1    1    1      H    1   --   3.32138303E+01  1.29478432E+00 -4.95723987E-01  1.29166030E+00
  2    2    2      H    1   --   3.74275634E+01  1.36557383E+00  1.46266741E-01  1.35682467E+00
  3    3    3      H    1   --   3.60149978E+01  1.43087161E+00 -7.21166979E-01  1.42090104E+00
  4    4    4      H    1   --   4.56467685E+01  1.19603366E+00 -2.49864121E-01  1.19373025E+00
  5    5    5      H    1   --   3.24625318E+01  1.31259995E+00 -7.99145340E-01  1.30902913E+00
  6    6    6      H    1   --   4.30629787E+01  1.31895080E+00  1.36596516E-01  1.31394575E+00
  7    7    7      H    1   --   3.55996124E+01  1.33115587E+00 -9.14427312E-02  1.32837580E+00
  8    8    8      H    1   --   4.23104949E+01  1.33869477E+00  2.42872333E-02  1.33356527E+00
  9    9    9      H    1   --   3.64083589E+01  1.43380873E+00  3.71545909E-01  1.42390617E+00
  10   10   1      H    1   --   3.32138303E+01  1.29478432E+00 -4.95723986E-01  1.29166030E+00
  11   11   10     H    1   --   4.37008494E+01  1.29865819E+00  5.97401163E-02  1.29363376E+00
  12   12   11     H    1   --   3.71696681E+01  1.37979172E+00 -1.59203533E+00  1.37137517E+00
  13   13   12     H    1   --   4.35263704E+01  1.31893182E+00 -1.88396632E-01  1.31407344E+00
  14   14   9      H    1   --   3.64083589E+01  1.43380873E+00  3.71545909E-01  1.42390617E+00
  15   15   2      H    1   --   3.74275634E+01  1.36557383E+00  1.46266741E-01  1.35682467E+00
  16   16   13     H    1   --   3.79987865E+01  1.36788757E+00  1.22428193E+00  1.35917890E+00
  17   17   13     H    1   --   3.79987865E+01  1.36788757E+00  1.22428193E+00  1.35917890E+00
  18   18   14     H    1   --   4.63417181E+01  1.19437464E+00 -4.49086007E-01  1.19222811E+00
  19   19   11     H    1   --   3.71696681E+01  1.37979172E+00 -1.59203533E+00  1.37137517E+00
  20   20   10     H    1   --   4.37008494E+01  1.29865819E+00  5.97401164E-02  1.29363376E+00
  21   21   15     H    1   --   4.34763065E+01  1.29200876E+00  1.99334637E-01  1.28703702E+00
  22   22   16     H    1   --   3.75710693E+01  1.37833316E+00 -1.55754470E+00  1.37008332E+00
  23   23   8      H    1   --   4.23104949E+01  1.33869477E+00  2.42872333E-02  1.33356527E+00
  24   24   16     H    1   --   3.75710693E+01  1.37833316E+00 -1.55754470E+00  1.37008332E+00
  25   25   3      H    1   --   3.60149978E+01  1.43087161E+00 -7.21166979E-01  1.42090104E+00
  26   26   15     H    1   --   4.34763065E+01  1.29200876E+00  1.99334637E-01  1.28703702E+00
  27   27   17     H    1   --   4.28392953E+01  1.34445328E+00  2.67720995E-03  1.33918927E+00
  28   28   4      H    1   --   4.56467685E+01  1.19603366E+00 -2.49864121E-01  1.19373025E+00
  29   29   12     H    1   --   4.35263704E+01  1.31893182E+00 -1.88396632E-01  1.31407344E+00
  30   30   5      H    1   --   3.24625318E+01  1.31259995E+00 -7.99145340E-01  1.30902913E+00
  31   31   18     H    1   --   3.54647451E+01  1.33203483E+00 -1.81601242E-01  1.32923020E+00
  32   32   6      H    1   --   4.30629787E+01  1.31895080E+00  1.36596516E-01  1.31394575E+00
  33   33   7      H    1   --   3.55996124E+01  1.33115587E+00 -9.14427312E-02  1.32837580E+00
  34   34   17     H    1   --   4.28392953E+01  1.34445328E+00  2.67720995E-03  1.33918927E+00
  35   35   14     H    1   --   4.63417181E+01  1.19437464E+00 -4.49086007E-01  1.19222811E+00
  36   36   18     H    1   --   3.54647451E+01  1.33203483E+00 -1.81601242E-01  1.32923020E+00
  37   37   19     Ho   67  --   1.00200947E+02  5.96835228E+01 -3.54905260E-01  7.11664834E+00
  38   38   19     Ho   67  --   1.00200947E+02  5.96835228E+01 -3.54905260E-01  7.11664834E+00
  39   39   20     Ho   67  --   1.00367874E+02  5.96838591E+01  2.41787522E+00  7.11986361E+00
  40   40   20     Ho   67  --   1.00367874E+02  5.96838591E+01  2.41787522E+00  7.11986361E+00
  41   41   21     Re   75  --   9.92445251E+01  7.03032976E+01  1.99827397E-01  1.21320650E+01
  42   42   22     Re   75  --   1.01959582E+02  6.91752711E+01  1.06883631E+00  1.23937391E+01
  43   43   23     Re   75  --   1.02412626E+02  7.24076656E+01  1.03109008E+00  1.24095251E+01
  44   44   23     Re   75  --   1.02412626E+02  7.24076656E+01  1.03109008E+00  1.24095251E+01
  45   45   22     Re   75  --   1.01959582E+02  6.91752711E+01  1.06883631E+00  1.23937391E+01
  46   46   24     Re   75  --   9.88184478E+01  7.01798616E+01 -2.03066533E-01  1.21324506E+01
------------------------------------------------------------------------------------------------
  Sum                            2.42841692E+03  7.10241691E+02 -2.12300455E-11  1.50000003E+02
```

critic2 took 1.1 s, reading the grids included, with 16 threads (AMD EPYC).

Then they were found with those settings in the hybrid HSE06.

```
       N       E                     dE             d eps       ncg     rms          rms(c)
DAV:   1    -0.256664972582E+03   -0.25666E+03   -0.42444E+00  3072   0.134E+01    0.270E+00
DAV:   2    -0.256700078128E+03   -0.35106E-01   -0.34205E-01  3240   0.521E+00    0.293E+00
DAV:   3    -0.256693754762E+03    0.63234E-02   -0.43016E-02  3240   0.184E+00    0.279E+00
DAV:   4    -0.256688995109E+03    0.47597E-02   -0.11072E-02  2268   0.895E-01    0.254E+00
DAV:   5    -0.256686349950E+03    0.26452E-02   -0.46735E-03  1812   0.625E-01    0.219E+00
DAV:   6    -0.256684971389E+03    0.13786E-02   -0.31052E-03  2034   0.436E-01    0.170E+00
DAV:   7    -0.256684272437E+03    0.69895E-03   -0.10898E-03  1434   0.398E-01    0.136E+00
DAV:   8    -0.256683894341E+03    0.37810E-03   -0.54351E-04  1242   0.371E-01    0.107E+00
DAV:   9    -0.256683710670E+03    0.18367E-03   -0.49786E-04  1170   0.398E-01    0.825E-01
DAV:  10    -0.256683635474E+03    0.75197E-04   -0.50059E-04  1134   0.386E-01    0.665E-01
DAV:  11    -0.256683618197E+03    0.17277E-04   -0.46918E-04  1080   0.397E-01    0.495E-01
DAV:  12    -0.256683629459E+03   -0.11263E-04   -0.43872E-04  1080   0.374E-01    0.417E-01
DAV:  13    -0.256683653535E+03   -0.24076E-04   -0.38866E-04   990   0.365E-01    0.294E-01
DAV:  14    -0.256683681056E+03   -0.27521E-04   -0.34075E-04   972   0.339E-01
   1 F= -.25668368E+03 E0= -.25668368E+03  d E =-.176658E-24
```

```
* Integrated atomic properties
# Integrable properties 1 to 4
# Id   cp   ncp   Name  Z   mult     Volume            Pop             Lap          electrons
  1    1    1      H    1   --   3.28462222E+01  1.28225617E+00 -3.58316478E-01  1.27926953E+00
  2    2    2      H    1   --   3.72003728E+01  1.35891652E+00  1.40453718E-01  1.35030511E+00
  3    3    3      H    1   --   3.58874709E+01  1.42643169E+00 -7.76008028E-01  1.41653656E+00
  4    4    4      H    1   --   4.53829671E+01  1.18726037E+00 -2.26041303E-01  1.18529864E+00
  5    5    5      H    1   --   3.21400331E+01  1.30282382E+00 -7.14400588E-01  1.29936489E+00
  6    6    6      H    1   --   4.28091708E+01  1.31222082E+00  1.29244797E-01  1.30736381E+00
  7    7    7      H    1   --   3.53154370E+01  1.32295175E+00 -9.04988985E-02  1.32022472E+00
  8    8    8      H    1   --   4.20386736E+01  1.33219974E+00 -1.02603130E-03  1.32717249E+00
  9    9    9      H    1   --   3.62934797E+01  1.43044028E+00  3.69057458E-01  1.42062388E+00
  10   10   1      H    1   --   3.28462215E+01  1.28225610E+00 -3.58316376E-01  1.27926952E+00
  11   11   10     H    1   --   4.35175402E+01  1.29365458E+00  5.38918341E-02  1.28880526E+00
  12   12   11     H    1   --   3.70159407E+01  1.37491062E+00 -1.61463944E+00  1.36656723E+00
  13   13   12     H    1   --   4.32852499E+01  1.31258644E+00 -1.94544834E-01  1.30786239E+00
  14   14   9      H    1   --   3.62934802E+01  1.43044033E+00  3.69057076E-01  1.42062389E+00
  15   15   2      H    1   --   3.72003733E+01  1.35891654E+00  1.40453678E-01  1.35030511E+00
  16   16   13     H    1   --   3.77564080E+01  1.36106061E+00  1.21746307E+00  1.35251945E+00
  17   17   13     H    1   --   3.77564073E+01  1.36106055E+00  1.21746354E+00  1.35251942E+00
  18   18   14     H    1   --   4.60548369E+01  1.18552773E+00 -3.98222437E-01  1.18373340E+00
  19   19   11     H    1   --   3.70159407E+01  1.37491057E+00 -1.61463848E+00  1.36656723E+00
  20   20   10     H    1   --   4.35175401E+01  1.29365457E+00  5.38918317E-02  1.28880527E+00
  21   21   15     H    1   --   4.32766301E+01  1.28641227E+00  1.84121389E-01  1.28163714E+00
  22   22   16     H    1   --   3.74160767E+01  1.37368775E+00 -1.55777186E+00  1.36550342E+00
  23   23   8      H    1   --   4.20386736E+01  1.33219973E+00 -1.02611411E-03  1.32717250E+00
  24   24   16     H    1   --   3.74160758E+01  1.37368768E+00 -1.55777123E+00  1.36550335E+00
  25   25   3      H    1   --   3.58874716E+01  1.42643175E+00 -7.76008071E-01  1.41653662E+00
  26   26   15     H    1   --   4.32766300E+01  1.28641225E+00  1.84121308E-01  1.28163716E+00
  27   27   17     H    1   --   4.25708777E+01  1.33826676E+00 -1.00634748E-01  1.33309469E+00
  28   28   4      H    1   --   4.53829671E+01  1.18726040E+00 -2.26041306E-01  1.18529870E+00
  29   29   12     H    1   --   4.32852495E+01  1.31258643E+00 -1.94544884E-01  1.30786237E+00
  30   30   5      H    1   --   3.21400325E+01  1.30282379E+00 -7.14399930E-01  1.29936487E+00
  31   31   18     H    1   --   3.51785360E+01  1.32369444E+00 -1.55637791E-01  1.32094071E+00
  32   32   6      H    1   --   4.28091715E+01  1.31222086E+00  1.29244605E-01  1.30736382E+00
  33   33   7      H    1   --   3.53154394E+01  1.32295189E+00 -9.04990076E-02  1.32022480E+00
  34   34   17     H    1   --   4.25708773E+01  1.33826676E+00 -1.00634503E-01  1.33309468E+00
  35   35   14     H    1   --   4.60548390E+01  1.18552785E+00 -3.98222422E-01  1.18373344E+00
  36   36   18     H    1   --   3.51785363E+01  1.32369447E+00 -1.55637862E-01  1.32094075E+00
  37   37   19     Ho   67  --   1.00335037E+02  5.96803217E+01 -3.17182978E-01  7.11292740E+00
  38   38   19     Ho   67  --   1.00335037E+02  5.96803216E+01 -3.17183958E-01  7.11292738E+00
  39   39   20     Ho   67  --   1.00485958E+02  5.96798623E+01  2.44244323E+00  7.11538415E+00
  40   40   20     Ho   67  --   1.00485958E+02  5.96798623E+01  2.44244353E+00  7.11538417E+00
  41   41   21     Re   75  --   1.00703198E+02  7.03481010E+01  2.36290740E-01  1.21764547E+01
  42   42   22     Re   75  --   1.03211805E+02  6.92185299E+01  1.05902957E+00  1.24362097E+01
  43   43   23     Re   75  --   1.03707426E+02  7.24510996E+01  8.53486105E-01  1.24523078E+01
  44   44   23     Re   75  --   1.03707426E+02  7.24510997E+01  8.53485733E-01  1.24523078E+01
  45   45   22     Re   75  --   1.03211801E+02  6.92185297E+01  1.05902959E+00  1.24362095E+01
  46   46   24     Re   75  --   1.00261424E+02  7.02240810E+01 -1.24823245E-01  1.21762437E+01
------------------------------------------------------------------------------------------------
  Sum                            2.42841692E+03  7.10242414E+02 -2.94728686E-11  1.50000003E+02
```

The error bar is the root of the sum of the squares of the two changes in each element's mean. It covers the settings and the choice between these two functionals, and not the choice of how to divide space.

| Element | First run (e) | Lighter settings (e) | HSE06 (e) | ± |
| --- | --- | --- | --- | --- |
| Ho | +1.881 | +1.882 | +1.886 | 0.004 |
| Re | +0.728 | +0.688 | +0.645 | 0.059 |
| H | -0.330 | -0.324 | -0.317 | 0.009 |

Hirshfeld's rule divides space otherwise. It shares the density at each point among the atoms in proportion to their free, neutral densities, and usually gives smaller charges. Here it was applied to the smooth valence density of the first run.

```
* Integrated atomic properties
# Integrable properties 1 to 4
# Id   cp   ncp   Name  Z   mult     Volume            Pop             Lap          electrons
  1    1    1      H    1   --   2.47093928E+01  1.05826155E+00  4.19777706E-01  1.04313140E+00
  2    2    2      H    1   --   2.69751838E+01  1.10278610E+00  3.88608856E-01  1.07855901E+00
  3    3    3      H    1   --   2.51035930E+01  1.12272344E+00  3.86268589E-01  1.09613976E+00
  4    4    4      H    1   --   3.39783482E+01  1.03510052E+00  3.27996321E-01  1.02272365E+00
  5    5    5      H    1   --   2.40683678E+01  1.06390414E+00  4.29379948E-01  1.04791430E+00
  6    6    6      H    1   --   3.04124637E+01  1.07216235E+00  3.23872033E-01  1.05579795E+00
  7    7    7      H    1   --   2.52292297E+01  1.06558700E+00  3.69328857E-01  1.05103629E+00
  8    8    8      H    1   --   2.97602974E+01  1.07924978E+00  2.85078309E-01  1.06252352E+00
  9    9    9      H    1   --   2.53238968E+01  1.12292620E+00  3.61817051E-01  1.09672152E+00
  10   10   1      H    1   --   2.47093928E+01  1.05826155E+00  4.19777706E-01  1.04313140E+00
  11   11   10     H    1   --   3.14153158E+01  1.07042903E+00  3.08610419E-01  1.05444982E+00
  12   12   11     H    1   --   2.63497643E+01  1.10084780E+00  3.44153460E-01  1.07770310E+00
  13   13   12     H    1   --   3.06681285E+01  1.07195552E+00  2.81171813E-01  1.05590350E+00
  14   14   9      H    1   --   2.53238968E+01  1.12292620E+00  3.61817051E-01  1.09672152E+00
  15   15   2      H    1   --   2.69751838E+01  1.10278610E+00  3.88608856E-01  1.07855901E+00
  16   16   13     H    1   --   2.72404138E+01  1.10229421E+00  3.76784119E-01  1.07824234E+00
  17   17   13     H    1   --   2.72404138E+01  1.10229421E+00  3.76784119E-01  1.07824234E+00
  18   18   14     H    1   --   3.43401736E+01  1.03519288E+00  3.28937938E-01  1.02311413E+00
  19   19   11     H    1   --   2.63497643E+01  1.10084780E+00  3.44153460E-01  1.07770310E+00
  20   20   10     H    1   --   3.14153158E+01  1.07042903E+00  3.08610419E-01  1.05444982E+00
  21   21   15     H    1   --   3.13870257E+01  1.06800087E+00  3.51304272E-01  1.05207541E+00
  22   22   16     H    1   --   2.65868702E+01  1.09945326E+00  3.40380361E-01  1.07670858E+00
  23   23   8      H    1   --   2.97602974E+01  1.07924978E+00  2.85078309E-01  1.06252352E+00
  24   24   16     H    1   --   2.65868702E+01  1.09945326E+00  3.40380361E-01  1.07670858E+00
  25   25   3      H    1   --   2.51035930E+01  1.12272344E+00  3.86268589E-01  1.09613976E+00
  26   26   15     H    1   --   3.13870257E+01  1.06800087E+00  3.51304272E-01  1.05207541E+00
  27   27   17     H    1   --   2.99371347E+01  1.08073468E+00  3.18565338E-01  1.06383226E+00
  28   28   4      H    1   --   3.39783482E+01  1.03510052E+00  3.27996321E-01  1.02272365E+00
  29   29   12     H    1   --   3.06681285E+01  1.07195552E+00  2.81171813E-01  1.05590350E+00
  30   30   5      H    1   --   2.40683678E+01  1.06390414E+00  4.29379948E-01  1.04791430E+00
  31   31   18     H    1   --   2.51244306E+01  1.06620763E+00  3.98872824E-01  1.05156639E+00
  32   32   6      H    1   --   3.04124637E+01  1.07216235E+00  3.23872033E-01  1.05579795E+00
  33   33   7      H    1   --   2.52292297E+01  1.06558700E+00  3.69328857E-01  1.05103629E+00
  34   34   17     H    1   --   2.99371347E+01  1.08073468E+00  3.18565338E-01  1.06383226E+00
  35   35   14     H    1   --   3.43401736E+01  1.03519288E+00  3.28937938E-01  1.02311413E+00
  36   36   18     H    1   --   2.51244306E+01  1.06620763E+00  3.98872824E-01  1.05156639E+00
  37   37   19     Ho   67  --   1.57212616E+02  6.42146014E+01  5.65354552E-01  8.42533536E+00
  38   38   19     Ho   67  --   1.57212616E+02  6.42146014E+01  5.65354552E-01  8.42533536E+00
  39   39   20     Ho   67  --   1.57164156E+02  6.50452242E+01  5.90734292E-01  8.42589608E+00
  40   40   20     Ho   67  --   1.57164156E+02  6.50452242E+01  5.90734292E-01  8.42589608E+00
  41   41   21     Re   75  --   1.35630071E+02  7.51624381E+01 -2.74781396E+00  1.50049413E+01
  42   42   22     Re   75  --   1.28076313E+02  6.89439690E+01 -2.31707692E+00  1.50310907E+01
  43   43   23     Re   75  --   1.27762856E+02  8.05856806E+01 -2.25695430E+00  1.50248871E+01
  44   44   23     Re   75  --   1.27762856E+02  8.05856806E+01 -2.25695430E+00  1.50248871E+01
  45   45   22     Re   75  --   1.28076313E+02  6.89439690E+01 -2.31707692E+00  1.50310907E+01
  46   46   24     Re   75  --   1.35134906E+02  1.49116555E+02 -3.09811771E+00  1.50043542E+01
------------------------------------------------------------------------------------------------
  Sum                            2.42841692E+03  8.20693578E+02 -9.34820665E-10  1.62000000E+02
```

critic2 took 24.0 s, reading the grids included, with 16 threads (Intel(R) Xeon(R) Processor @ 2.80GHz).

| Element | Valence | Mean N | Hirshfeld charge (e) | Bader charge (e) |
| --- | --- | --- | --- | --- |
| Ho | 9 | 8.426 | +0.574 | +1.881 |
| Re | 15 | 15.020 | -0.020 | +0.728 |
| H | 1 | 1.060 | -0.060 | -0.330 |

The nominal charges are oxidation states that were assumed with the composition, and not calculated, so they need not be this structure's. Against them the mean Bader charges are Ho +1.88 for +3 (63%), Re +0.73 for +4 (18%) and H -0.33 for -1 (33%).

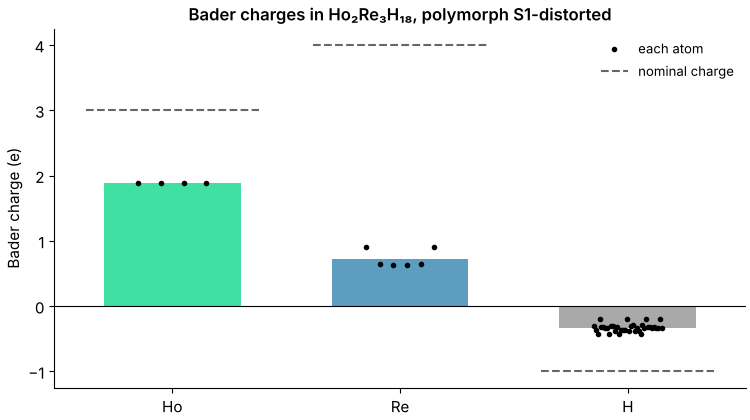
The Bader charge of each atom (dots) and each element's mean (bars), with the assumed nominal charges (dashed).

Neighbours are pairs with no third atom in the sphere that they span, and within 1.2 times either atom's nearest distance, with each distance scaled by the two covalent radii. A contact with under a fifth of the density of the densest one between the same elements is left out, as is one whose line dips twice. Along each pair's straight line the density of all electrons was interpolated, and its least value found. That lies close to the bond critical point of an unbent bond. It is low where closed shells touch, and higher where electrons are shared. Its place divides the distance into two radii.

| Pair | Distance (Å) | In the cell | Least density (e/Å³) | First radius (Å) | Second radius (Å) |
| --- | --- | --- | --- | --- | --- |
| Re2–H4 | 1.659 | 2 | 0.964 | 1.11 | 0.55 |
| Re3–H14 | 1.660 | 2 | 0.959 | 1.11 | 0.55 |
| Re4–H15 | 1.676 | 2 | 0.897 | 1.12 | 0.55 |
| Re1–H10 | 1.678 | 2 | 0.892 | 1.12 | 0.55 |
| Re3–H3 | 1.683 | 2 | 0.830 | 1.09 | 0.59 |
| Re4–H6 | 1.684 | 2 | 0.877 | 1.11 | 0.57 |
| Re1–H12 | 1.685 | 2 | 0.876 | 1.11 | 0.57 |
| Re3–H2 | 1.685 | 2 | 0.851 | 1.11 | 0.57 |
| Re2–H13 | 1.687 | 2 | 0.852 | 1.11 | 0.57 |
| Re2–H11 | 1.690 | 2 | 0.850 | 1.12 | 0.57 |
| Re2–H9 | 1.691 | 2 | 0.821 | 1.10 | 0.59 |
| Re1–H8 | 1.692 | 2 | 0.884 | 1.12 | 0.58 |
| Re3–H16 | 1.695 | 2 | 0.840 | 1.12 | 0.58 |
| Re4–H17 | 1.696 | 2 | 0.876 | 1.12 | 0.58 |
| Re2–H1 | 1.740 | 2 | 0.762 | 1.15 | 0.59 |
| Re3–H5 | 1.799 | 2 | 0.653 | 1.17 | 0.63 |
| Re4–H18 | 1.809 | 2 | 0.631 | 1.18 | 0.63 |
| Re1–H7 | 1.812 | 2 | 0.626 | 1.18 | 0.63 |
| Re2–H5 | 1.854 | 2 | 0.584 | 1.19 | 0.67 |
| Re2–H7 | 1.855 | 2 | 0.565 | 1.19 | 0.67 |
| Re3–H18 | 1.856 | 2 | 0.564 | 1.19 | 0.67 |
| Re3–H1 | 1.949 | 2 | 0.475 | 1.23 | 0.72 |
| Re3–Re3 | 2.807 | 1 | 0.443 | 1.40 | 1.40 |
| Re2–Re2 | 2.903 | 1 | 0.386 | 1.45 | 1.45 |
| Ho2–H3 | 2.210 | 2 | 0.273 | 1.33 | 0.88 |
| Ho2–H2 | 2.211 | 2 | 0.259 | 1.33 | 0.88 |
| Ho1–H9 | 2.226 | 4 | 0.259 | 1.34 | 0.89 |
| Ho1–H13 | 2.229 | 2 | 0.248 | 1.34 | 0.89 |
| Ho2–H3 | 2.235 | 2 | 0.244 | 1.34 | 0.89 |
| Ho2–H11 | 2.268 | 2 | 0.236 | 1.36 | 0.91 |
| Ho2–H17 | 2.278 | 2 | 0.214 | 1.37 | 0.91 |
| Ho1–H16 | 2.279 | 2 | 0.230 | 1.37 | 0.91 |
| Ho1–H8 | 2.287 | 2 | 0.209 | 1.37 | 0.91 |
| Ho1–H13 | 2.317 | 2 | 0.224 | 1.37 | 0.95 |
| Ho1–H10 | 2.328 | 2 | 0.209 | 1.37 | 0.95 |
| Ho1–H11 | 2.330 | 2 | 0.205 | 1.40 | 0.93 |
| Ho2–H15 | 2.332 | 2 | 0.207 | 1.38 | 0.96 |
| Ho2–H2 | 2.332 | 2 | 0.218 | 1.38 | 0.96 |
| Ho2–H16 | 2.334 | 2 | 0.203 | 1.40 | 0.93 |
| Ho2–H6 | 2.380 | 2 | 0.190 | 1.40 | 0.98 |
| Ho1–H12 | 2.404 | 2 | 0.181 | 1.42 | 0.99 |
| Ho1–H5 | 2.443 | 2 | 0.173 | 1.42 | 1.03 |
| Ho2–H1 | 2.507 | 2 | 0.160 | 1.43 | 1.08 |
| Ho1–H18 | 2.612 | 2 | 0.116 | 1.51 | 1.10 |
| Ho2–H7 | 2.614 | 2 | 0.117 | 1.52 | 1.10 |
| Ho1–H4 | 2.626 | 2 | 0.158 | 1.47 | 1.16 |

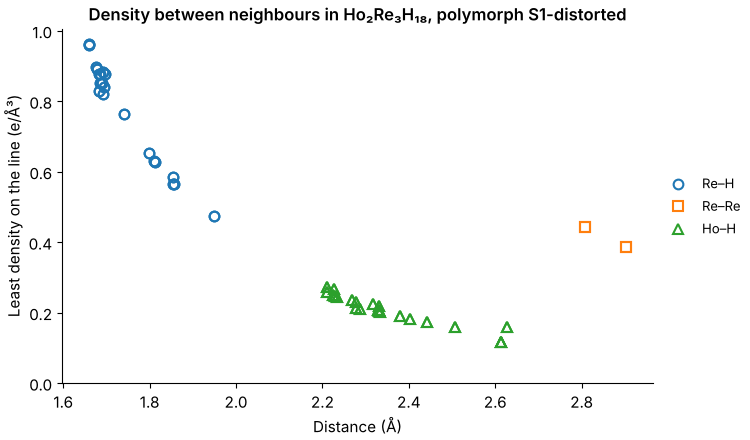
The least electron density on the straight line between each pair of neighbours, against their distance.

This is the density in e/Å³ along the densest contact of each pair of elements, against the share of the way from the first atom to the second.

| Share | Re–H, 1.66 Å | Re–Re, 2.81 Å | Ho–H, 2.21 Å |
| --- | --- | --- | --- |
| 0.15 | 181 | 20.8 | 61.4 |
| 0.20 | 58 | 7.7 | 17.8 |
| 0.25 | 22 | 3.37 | 7.49 |
| 0.30 | 11.4 | 1.56 | 4.02 |
| 0.35 | 6.77 | 0.853 | 2.23 |
| 0.40 | 4.16 | 0.577 | 1.22 |
| 0.45 | 2.62 | 0.47 | 0.683 |
| 0.50 | 1.75 | 0.443 | 0.418 |
| 0.55 | 1.29 | 0.47 | 0.303 |
| 0.60 | 1.06 | 0.577 | 0.273 |
| 0.65 | 0.972 | 0.853 | 0.295 |
| 0.70 | 0.975 | 1.56 | 0.356 |
| 0.75 | 1.05 | 3.37 | 0.464 |
| 0.80 | 1.19 | 7.7 | 0.64 |
| 0.85 | 1.4 | 20.8 | 0.913 |

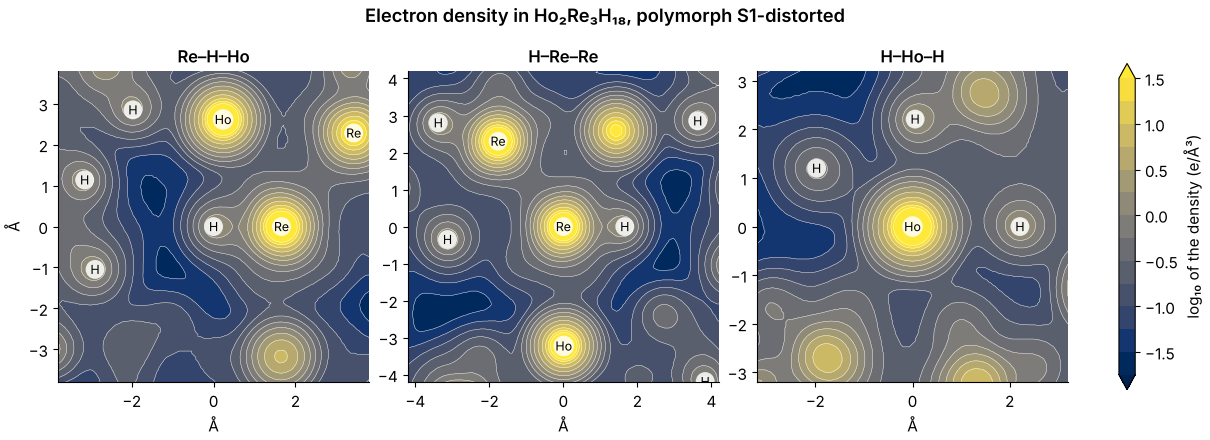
The density of all electrons in planes through Re–H–Ho, H–Re–Re and H–Ho–H, with contours a quarter of a decade apart. Atoms within 0.35 Å of a plane are labelled.

The electron localisation function, ELF, is near 1 where electrons pair, 0.5 in a uniform gas, and near 0 between closed shells. It was found from the smooth valence orbitals on a grid of 40×40×60 points, so it is only qualitative near a nucleus, and means nothing inside the cores. These are its values along the same lines.

| Share | Re–H | Re–Re | Ho–H |
| --- | --- | --- | --- |
| 0.25 | 0.84 | 0.65 | 0.19 |
| 0.30 | 0.81 | 0.47 | 0.29 |
| 0.35 | 0.76 | 0.37 | 0.33 |
| 0.40 | 0.67 | 0.41 | 0.31 |
| 0.45 | 0.54 | 0.51 | 0.24 |
| 0.50 | 0.43 | 0.57 | 0.18 |
| 0.55 | 0.40 | 0.51 | 0.17 |
| 0.60 | 0.46 | 0.41 | 0.24 |
| 0.65 | 0.61 | 0.37 | 0.46 |
| 0.70 | 0.78 | 0.47 | 0.75 |
| 0.75 | 0.90 | 0.65 | 0.91 |

| Pair | Mean ELF where the density is least |
| --- | --- |
| Re–H | 0.53 |
| Re–Re | 0.59 |
| Ho–H | 0.18 |

Its maxima above 0.6 that lie over 0.45 Å from every nucleus mark bonding pairs, lone pairs, or the closed outer shell of an anion or a cation. One this close to a heavy atom can lie inside its core. In a void with almost no density the function is unreliable. Those over 0.5 Å beyond the nearest atom's covalent radius aren't listed. This is the highest beside each site.

| Nearest site | ELF | Fractional position | Distance (Å) | Next nearest | Its distance (Å) |
| --- | --- | --- | --- | --- | --- |
| Re3 | 0.84 | 0.050 0.175 0.617 | 0.46 | H3 | 1.36 |
| Re2 | 0.61 | 0.025 0.975 0.000 | 1.45 | Re2 | 1.45 |

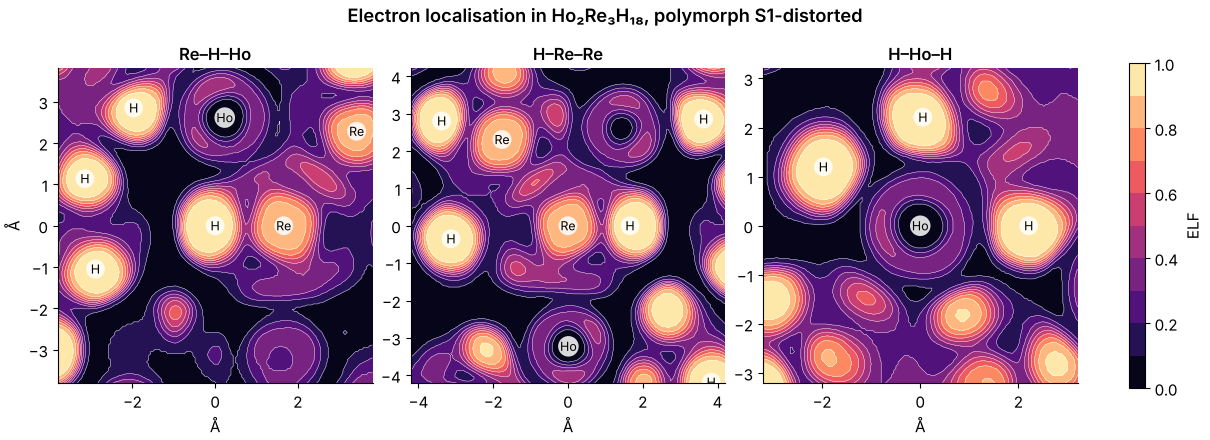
The electron localisation function of the valence electrons in planes through Re–H–Ho, H–Re–Re and H–Ho–H. Atoms within 0.35 Å of a plane are labelled, and values inside their cores mean nothing. Any specks or ragged edges where the density is low are numerical noise.

VASP averages an electron's electrostatic energy in the smooth density over a small sphere round each nucleus. Between atoms of one element, a lower energy tends to bind the core electrons more tightly. It isn't a core level, which also feels exchange and correlation, and the true shape of the atom's own shells inside its sphere. So calculated core levels can split by more or less. These are VASP's values in eV, with the atoms in order of atomic number.

```
 average (electrostatic) potential at core
       1 -32.9052       2 -32.8366       3 -32.9359       4 -32.3537       5 -32.9639
       6 -32.4864       7 -32.8420       8 -32.3405       9 -32.8624      10 -32.9052
      11 -32.3297      12 -33.0297      13 -32.4557      14 -32.8624      15 -32.8366
      16 -32.8350      17 -32.8350      18 -32.2960      19 -33.0297      20 -32.3297
      21 -32.3713      22 -33.0109      23 -32.3405      24 -33.0109      25 -32.9359
      26 -32.3713      27 -32.3351      28 -32.3537      29 -32.4557      30 -32.9639
      31 -32.8512      32 -32.4864      33 -32.8420      34 -32.3351      35 -32.2960
      36 -32.8512      37 -37.8262      38 -37.8262      39 -37.8099      40 -37.8099
      41-100.3722      42-100.2564      43-100.2388      44-100.2388      45-100.2564
      46-100.3858
```

| Site | Energy at the core (eV) | Below the element's mean (eV) | Madelung potential of the Bader charges (V) | Of the nominal charges (V) |
| --- | --- | --- | --- | --- |
| Ho1 | -37.826 | +0.01 | -15.82 | -28.34 |
| Ho2 | -37.810 | -0.01 | -15.70 | -27.85 |
| Re1 | -100.372 | +0.08 | -12.76 | -47.68 |
| Re2 | -100.256 | -0.03 | -8.64 | -38.49 |
| Re3 | -100.239 | -0.05 | -8.29 | -37.28 |
| Re4 | -100.386 | +0.09 | -12.65 | -47.13 |
| H1 | -32.905 | +0.24 | +2.62 | +17.73 |
| H2 | -32.837 | +0.17 | +5.63 | +16.58 |
| H3 | -32.936 | +0.27 | +6.46 | +18.14 |
| H4 | -32.354 | -0.32 | -0.01 | +6.50 |
| H5 | -32.964 | +0.29 | +3.00 | +18.46 |
| H6 | -32.486 | -0.18 | +3.15 | +8.23 |
| H7 | -32.842 | +0.17 | +3.00 | +15.29 |
| H8 | -32.340 | -0.33 | +3.03 | +10.40 |
| H9 | -32.862 | +0.19 | +6.34 | +17.13 |
| H10 | -32.330 | -0.34 | +2.10 | +6.17 |
| H11 | -33.030 | +0.36 | +4.59 | +12.99 |
| H12 | -32.456 | -0.21 | +3.03 | +7.83 |
| H13 | -32.835 | +0.17 | +5.56 | +15.94 |
| H14 | -32.296 | -0.37 | -0.10 | +6.76 |
| H15 | -32.371 | -0.30 | +2.05 | +6.38 |
| H16 | -33.011 | +0.34 | +4.48 | +12.92 |
| H17 | -32.335 | -0.33 | +3.25 | +10.96 |
| H18 | -32.851 | +0.18 | +3.07 | +15.70 |

The Madelung potentials are Ewald sums over point charges at the other nuclei. A higher one binds electrons more tightly, but it leaves out the atom's own charge and the shapes of its neighbours, so it need not follow small shifts. Their energy, E = ½ Σ qV, is -2.25 eV per atom with the Bader charges and -19.25 with the nominal ones.

## Optical properties of Ho2Re3H18 in polymorph S1-distorted

It is one ordered structure, in space group C2. This is polymorph S1 after its Re chains have paired. The k-meshes are about four times as fine along the chains, a₃, as across them.

#### Set-up

The cell has 46 atoms, and these vectors in Å, which fix the axes x, y and z and all fractional coordinates: a₁ = (5.1519, -3.7064, 0.0311); a₂ = (5.1519, 3.7064, 0.0311); a₃ = (-1.8075, 0.0000, 9.4119). The 4f electrons of Ho are kept in the core, so their levels, moments and transitions are left out. The ground state is that of r²SCAN+rVV10 in VASP, at 600 eV on a 4×4×10 mesh, with 162 valence electrons.

```
       N       E                     dE             d eps       ncg     rms          rms(c)
DAV:   1     0.293129842129E+04    0.29313E+04   -0.71436E+04 13311   0.148E+03
DAV:   2     0.702988766834E+02   -0.28610E+04   -0.27226E+04 17505   0.553E+02
DAV:   3    -0.604586627033E+03   -0.67489E+03   -0.62004E+03 22419   0.262E+02
DAV:   4    -0.670059537943E+03   -0.65473E+02   -0.63136E+02 22635   0.108E+02
DAV:   5    -0.673862091497E+03   -0.38026E+01   -0.37550E+01 22905   0.287E+01
DAV:   6    -0.674045523261E+03   -0.18343E+00   -0.18273E+00 22671   0.731E+00    0.129E+02
DAV:   7    -0.597113011237E+03    0.76933E+02   -0.59994E+00 19629   0.915E+00    0.111E+02
DAV:   8    -0.588341675360E+03    0.87713E+01   -0.25472E+01 20088   0.144E+01    0.701E+01
DAV:   9    -0.588946904840E+03   -0.60523E+00   -0.53317E+00 22392   0.747E+00    0.620E+01
DAV:  10    -0.590587199018E+03   -0.16403E+01   -0.14597E+00 22491   0.376E+00    0.608E+01
DAV:  11    -0.586979064805E+03    0.36081E+01   -0.83569E+00 23103   0.132E+01    0.952E+00
DAV:  12    -0.587021775217E+03   -0.42710E-01   -0.20112E+00 21600   0.413E+00    0.109E+01
DAV:  13    -0.587037493299E+03   -0.15718E-01   -0.14305E-01 22716   0.144E+00    0.133E+01
DAV:  14    -0.586961159785E+03    0.76334E-01   -0.18390E-02 23004   0.659E-01    0.122E+01
DAV:  15    -0.586607454469E+03    0.35371E+00   -0.81777E-01 22968   0.450E+00    0.507E+00
DAV:  16    -0.586621451686E+03   -0.13997E-01   -0.13143E-01 21618   0.111E+00    0.468E+00
DAV:  17    -0.586617871164E+03    0.35805E-02   -0.75535E-03 22788   0.360E-01    0.411E+00
DAV:  18    -0.586605712998E+03    0.12158E-01   -0.15424E-02 21258   0.525E-01    0.266E+00
DAV:  19    -0.586598653178E+03    0.70598E-02   -0.73388E-03 22779   0.419E-01    0.182E+00
DAV:  20    -0.586596960607E+03    0.16926E-02   -0.47091E-03 22068   0.260E-01    0.113E+00
DAV:  21    -0.586597134024E+03   -0.17342E-03   -0.46754E-04 22158   0.924E-02    0.117E+00
DAV:  22    -0.586597065104E+03    0.68921E-04   -0.37189E-04 21267   0.846E-02    0.101E+00
DAV:  23    -0.586596632136E+03    0.43297E-03   -0.25020E-03 19548   0.209E-01    0.719E-01
DAV:  24    -0.586596500517E+03    0.13162E-03   -0.14769E-03 22275   0.134E-01    0.605E-01
DAV:  25    -0.586596378739E+03    0.12178E-03   -0.19885E-04 21222   0.604E-02    0.583E-01
DAV:  26    -0.586596270674E+03    0.10807E-03   -0.47374E-04 18054   0.862E-02    0.226E-01
DAV:  27    -0.586596274912E+03   -0.42386E-05   -0.96996E-05 18648   0.438E-02
   1 F= -.58659627E+03 E0= -.58659627E+03  d E =-.126874E-07
```

Its density was then held while many empty bands were found on other meshes. ε₂ is the sum of the squared dipoles of all the vertical transitions at each energy, broadened by Gaussians of 0.1 eV, since tetrahedra need too much memory in so large a cell. This treats electrons and holes as independent, so it has no excitons, no local fields and no transitions that need a phonon. These are the optical run's main settings.

```
ENCUT = 600
NBANDS = 195
ISMEAR = 0
SIGMA = 0.1
METAGGA = R2SCAN
LUSE_VDW = True
BPARAM = 11.95
CPARAM = 0.0093
ICHARG = 11
LOPTICS = True
OMEGAMAX = 120
NEDOS = 12001
CSHIFT = 1e-06
```

#### Convergence

Both meshes are moved off Γ by half a step, along each axis that has more than one point. A point that lies right on a light band's edge gives that edge too much weight. Here the edge isn't at Γ, so the mesh whose least direct gap is nearer the true one may overshoot, and the other fall short.

On the 4×4×10 mesh VASP's real part begins with the static tensor:

```
  frequency dependent      REAL DIELECTRIC FUNCTION (independent particle, no local field effects) density-density
     E(ev)        X           Y           Z
    0.000000    9.741681    7.819818   78.665985
```

On the 5×5×13 mesh VASP's real part begins with the static tensor:

```
  frequency dependent      REAL DIELECTRIC FUNCTION (independent particle, no local field effects) density-density
     E(ev)        X           Y           Z
    0.000000   10.844923    7.846336  107.782668
```

| Mesh | Distinct points | Bands | Complete to (eV) | Least direct gap (eV) | ε₁(0) along x | Along y | Along z | Mean |
| --- | --- | --- | --- | --- | --- | --- | --- | --- |
| 4×4×10 | 50 | 210 | 23.16 | 0.296 | 9.676 | 7.816 | 76.772 | 31.421 |
| 5×5×13 | 99 | 240 | 26.93 | 0.234 | 10.769 | 7.842 | 105.677 | 41.429 |

A run is complete up to its top band's lowest level, measured from the valence top. VASP rounds the number of bands up to suit its processors, so two meshes can have unlike numbers. The finer mesh is the one used from here on. As a check, the static limit was also summed directly from the dipoles at the mesh's points, as ε = 1 + (8π e²/V) Σ w r²/ΔE, where r² is the squared dipole as a mean over x, y and z, with e² = 14.400 eV Å, V = 359.85 Å³ and w each point's weight with its spins. That gives 41.336, against 42.158 from VASP. Up to 21 eV, where both runs are complete, this sum is 31.148 on the coarser mesh and 41.125 on the finer. The table shows how this sum and the oscillator strengths build up with the transitions' energy.

| Up to (eV) | ε₁(0) so far | Electrons' worth of strength |
| --- | --- | --- |
| 1 | 34.682 | 0.76 |
| 2 | 35.122 | 1.02 |
| 3 | 35.823 | 2.24 |
| 4 | 36.616 | 4.81 |
| 5 | 37.280 | 8.26 |
| 6 | 37.939 | 13.48 |
| 7 | 38.641 | 21.24 |
| 8 | 39.262 | 30.33 |
| 10 | 40.100 | 47.72 |
| 12 | 40.557 | 61.94 |
| 14 | 40.821 | 73.44 |
| 16 | 40.971 | 82.21 |
| 18 | 41.060 | 88.81 |
| 20 | 41.108 | 93.35 |
| 22 | 41.138 | 96.79 |
| 24 | 41.159 | 99.64 |
| 26 | 41.174 | 102.08 |
| 28 | 41.205 | 108.13 |
| 30 | 41.249 | 117.67 |
| all | 41.336 | 157.78 |

A complete set of bands would give about the cell's 162 electrons, so 4 are missing, all in transitions above 26.93 eV. One electron's strength at the energy ΔE adds (4π e² ħ²/mV)/ΔE² = 3.83 eV²/ΔE² to the static permittivity. So the permittivity here is too low, by at most 4 × 3.83/26.93² = 0.02, and by less as far as those transitions lie higher.

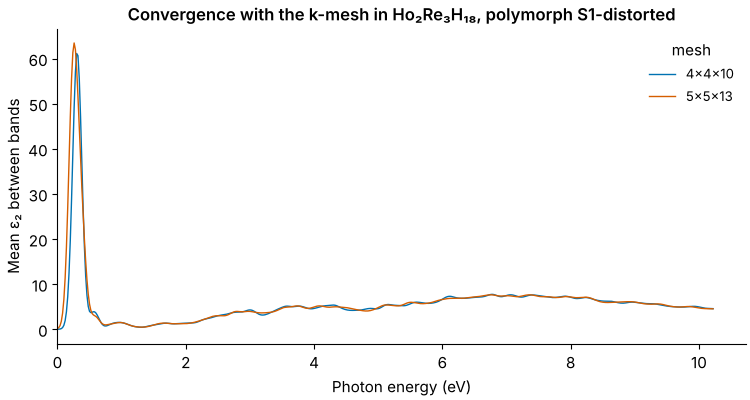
The mean ε₂ of transitions between bands on each k-mesh, as calculated, with no shift and no further smoothing.

#### The gap

The band edges were sought on the finer mesh and in a further run at the held density, at Γ and at the band edges' own points. These are VASP's levels in eV round the gap, where the edges and the least direct gap lie.

```
 k-point     1 :       0.5000    0.5000    0.5000
  band No.  band energies     occupation
     80       3.5384      2.00000
     81       4.1120      2.00000
     82       4.3459      0.00000
     83       5.7352      0.00000
 k-point     2 :       0.2500    0.2500    0.5000
  band No.  band energies     occupation
     80       3.5056      2.00000
     81       4.0675      2.00000
     82       4.3055      0.00000
     83       5.3365      0.00000
```

So r²SCAN+rVV10 has the valence top at (0.5, 0.5, 0.5) and the conduction bottom at (0.25, 0.25, 0.5), and its gap is 4.3055 − 4.1120 = 0.194 eV. The least direct gap is 0.234 eV, at (0.5, 0.5, 0.5).

A semilocal functional tends to make gaps too narrow, so the levels were calculated again in the hybrid HSE06. A gap needs fewer k-points than a spectrum does. It was run at 500 eV on a 3×3×6 mesh, with the band edges' own points added at no weight where the mesh lacks them. r²SCAN was run first with the same settings and no rVV10, to give the starting orbitals and a gap to compare with.

```
 k-point    21 :      -0.5000   -0.5000    0.5000
  band No.  band energies     occupation
     74       2.1975      2.00000
     75       2.7636      1.99994
     76       2.9963      0.00000
     77       4.4020      0.00000
 k-point    22 :       0.2500    0.2500    0.5000
  band No.  band energies     occupation
     74       2.1633      2.00000
     75       2.7212      2.00000
     76       2.9582      0.00000
     77       3.9975      0.00000
```

Its gap is 2.9582 − 2.7636 = 0.195 eV, and its least direct gap among these few points 0.233 eV. The hybrid then took these settings and cycles.

```
ENCUT = 500
NBANDS = 90
GGA = PE
LHFCALC = True
HFSCREEN = 0.20787
PRECFOCK = Fast
```

```
       N       E                     dE             d eps       ncg     rms          rms(c)
DAV:   1    -0.256641072640E+03   -0.25664E+03   -0.41923E+00  7560   0.135E+01    0.267E+00
DAV:   2    -0.256676308581E+03   -0.35236E-01   -0.34122E-01  7920   0.512E+00    0.296E+00
DAV:   3    -0.256670111621E+03    0.61970E-02   -0.42388E-02  7920   0.176E+00    0.281E+00
DAV:   4    -0.256665291910E+03    0.48197E-02   -0.10968E-02  5510   0.887E-01    0.257E+00
DAV:   5    -0.256662663138E+03    0.26288E-02   -0.50782E-03  4640   0.602E-01    0.218E+00
DAV:   6    -0.256661313655E+03    0.13495E-02   -0.31954E-03  4995   0.435E-01    0.171E+00
DAV:   7    -0.256660591977E+03    0.72168E-03   -0.80466E-04  3305   0.364E-01    0.135E+00
DAV:   8    -0.256660205201E+03    0.38678E-03   -0.46527E-04  2970   0.359E-01
   1 F= -.25666021E+03 E0= -.25666021E+03  d E =-.704507E-12
```

These are its levels at every point that was run.

```
 k-point     1 :       0.0000    0.0000    0.0000
  band No.  band energies     occupation
     74       1.6688      2.00000
     75       2.0164      2.00000
     76       3.5061      0.00000
     77       4.5770      0.00000
 k-point     2 :       0.3333    0.0000    0.0000
  band No.  band energies     occupation
     74       1.6067      2.00000
     75       2.0395      2.00000
     76       3.5859      0.00000
     77       4.5081      0.00000
 k-point     3 :       0.3333    0.3333    0.0000
  band No.  band energies     occupation
     74       1.7773      2.00000
     75       2.0650      2.00000
     76       3.6197      0.00000
     77       4.5212      0.00000
 k-point     4 :      -0.3333    0.3333    0.0000
  band No.  band energies     occupation
     74       1.6411      2.00000
     75       2.0447      2.00000
     76       3.6068      0.00000
     77       4.7812      0.00000
 k-point     5 :       0.0000    0.0000    0.1667
  band No.  band energies     occupation
     74       1.6529      2.00000
     75       2.1065      2.00000
     76       3.4392      0.00000
     77       4.5790      0.00000
 k-point     6 :       0.3333    0.0000    0.1667
  band No.  band energies     occupation
     74       1.6049      2.00000
     75       2.1184      2.00000
     76       3.5147      0.00000
     77       4.4593      0.00000
 k-point     7 :      -0.3333    0.0000    0.1667
  band No.  band energies     occupation
     74       1.6132      2.00000
     75       2.1266      2.00000
     76       3.4865      0.00000
     77       4.4916      0.00000
 k-point     8 :       0.3333    0.3333    0.1667
  band No.  band energies     occupation
     74       1.7454      2.00000
     75       2.1363      2.00000
     76       3.5377      0.00000
     77       4.3651      0.00000
 k-point     9 :      -0.3333    0.3333    0.1667
  band No.  band energies     occupation
     74       1.6396      2.00000
     75       2.1268      2.00000
     76       3.5179      0.00000
     77       4.6885      0.00000
 k-point    10 :      -0.3333   -0.3333    0.1667
  band No.  band energies     occupation
     74       1.7985      2.00000
     75       2.1470      2.00000
     76       3.5131      0.00000
     77       4.4692      0.00000
 k-point    11 :       0.0000    0.0000    0.3333
  band No.  band energies     occupation
     74       1.6160      2.00000
     75       2.3550      2.00000
     76       3.2382      0.00000
     77       4.5450      0.00000
 k-point    12 :       0.3333    0.0000    0.3333
  band No.  band energies     occupation
     74       1.6099      2.00000
     75       2.3673      2.00000
     76       3.2758      0.00000
     77       4.4214      0.00000
 k-point    13 :      -0.3333    0.0000    0.3333
  band No.  band energies     occupation
     74       1.6180      2.00000
     75       2.3668      2.00000
     76       3.2559      0.00000
     77       4.4417      0.00000
 k-point    14 :       0.3333    0.3333    0.3333
  band No.  band energies     occupation
     74       1.7275      2.00000
     75       2.3838      2.00000
     76       3.2806      0.00000
     77       4.2887      0.00000
 k-point    15 :      -0.3333    0.3333    0.3333
  band No.  band energies     occupation
     74       1.6330      2.00000
     75       2.3779      2.00000
     76       3.2770      0.00000
     77       4.6316      0.00000
 k-point    16 :      -0.3333   -0.3333    0.3333
  band No.  band energies     occupation
     74       1.8023      2.00000
     75       2.3795      2.00000
     76       3.2683      0.00000
     77       4.3562      0.00000
 k-point    17 :       0.0000    0.0000    0.5000
  band No.  band energies     occupation
     74       1.5908      2.00000
     75       2.5675      2.00000
     76       3.0497      0.00000
     77       4.5309      0.00000
 k-point    18 :       0.3333    0.0000    0.5000
  band No.  band energies     occupation
     74       1.6166      2.00000
     75       2.5851      2.00000
     76       3.0585      0.00000
     77       4.4160      0.00000
 k-point    19 :       0.3333    0.3333    0.5000
  band No.  band energies     occupation
     74       1.7823      2.00000
     75       2.6073      2.00000
     76       3.0533      0.00000
     77       4.2911      0.00000
 k-point    20 :      -0.3333    0.3333    0.5000
  band No.  band energies     occupation
     74       1.6197      2.00000
     75       2.6073      2.00000
     76       3.0614      0.00000
     77       4.6231      0.00000
 k-point    21 :      -0.5000   -0.5000    0.5000
  band No.  band energies     occupation
     74       1.7617      2.00000
     75       2.6423      2.00000
     76       3.0821      0.00000
     77       4.6329      0.00000
 k-point    22 :       0.2500    0.2500    0.5000
  band No.  band energies     occupation
     74       1.7473      2.00000
     75       2.5858      2.00000
     76       3.0395      0.00000
     77       4.2140      0.00000
```

The valence top lies at (-0.5, -0.5, 0.5) and the conduction bottom at (0.25, 0.25, 0.5), so the gap is 3.0395 − 2.6423 = 0.397 eV. Among these points the least direct gap is 0.440 eV, at (-0.5, -0.5, 0.5). At the same settings the hybrid thus changes the gap by +0.203 eV. Those settings, with no rVV10, a lower cutoff and fewer points, take the gap from r²SCAN+rVV10's 0.194 to 0.195 eV, which no error bar here covers. Against the gap of the spectrum's own bands, HSE06's lies 0.3972 − 0.1935 = 0.2037 eV higher. Moving all their empty levels up by that puts their least direct gap at 0.234 + 0.204 = 0.44 eV.

For an error bar both were run again on a 2×2×5 mesh. First r²SCAN, then HSE06:

```
 k-point    10 :      -0.5000   -0.5000    0.5000
  band No.  band energies     occupation
     74       2.1961      2.00000
     75       2.7649      2.00000
     76       2.9974      0.00000
     77       4.4001      0.00000
 k-point    11 :       0.2500    0.2500    0.5000
  band No.  band energies     occupation
     74       2.1632      2.00000
     75       2.7226      2.00000
     76       2.9592      0.00005
     77       3.9966      0.00000
```

```
 k-point    10 :      -0.5000   -0.5000    0.5000
  band No.  band energies     occupation
     74       1.7595      2.00000
     75       2.6476      2.00000
     76       3.0751      0.00000
     77       4.6324      0.00000
 k-point    11 :       0.2500    0.2500    0.5000
  band No.  band energies     occupation
     74       1.7494      2.00000
     75       2.5930      2.00000
     76       3.0336      0.00000
     77       4.2121      0.00000
```

Here the gaps are 2.9592 − 2.7649 = 0.194 eV and 3.0336 − 2.6476 = 0.386 eV, so the hybrid's change is +0.192 eV. HSE06's gaps on the two meshes differ by |0.3972 − 0.3860| = 0.0112 eV.

Heavy atoms' orbitals make up part of the band edges, so r²SCAN was also run with spinors and spin–orbit coupling, self-consistently on a 2×2×5 mesh with the band edges' own points added. Without the coupling it gave edges that are already printed above. These are the edges with it, where each level holds one electron.

```
 k-point    12 :      -0.5000   -0.5000    0.5000
  band No.  band energies     occupation
    147       2.1861      1.00000
    148       2.1863      1.00000
    149       2.7813      0.99970
    150       2.7814      0.99969
    151       3.0041      0.00000
    152       3.0042      0.00000
    153       4.3816      0.00000
    154       4.3816      0.00000
 k-point    13 :       0.2500    0.2500    0.5000
  band No.  band energies     occupation
    147       2.1520      1.00000
    148       2.1659      1.00000
    149       2.7103      1.00000
    150       2.7545      1.00000
    151       2.9402      0.00002
    152       2.9834      0.00000
    153       3.9831      0.00000
    154       3.9897      0.00000
```

The gap goes from 2.9592 − 2.7649 = 0.194 eV to 2.9402 − 2.7814 = 0.159 eV, a change of -0.036 eV. Added to HSE06's gap, that gives 0.36 eV. The spectrum below leaves the coupling out.

#### Which transitions are allowed

A transition's oscillator strength along an axis is f = ΔE |r|² / (ħ²/2m), with r the dipole between its two states, read from VASP's file WAVEDER. It is added up over degenerate levels, for one spin. ħ²/2m is 3.810 eV Å². Here and below, physical constants are CODATA's. V1 is the highest filled band and C1 the lowest empty one. Here a transition counts as allowed if f reaches 0.05 along some axis, as forbidden if it stays under 0.001, and as weak in between. These are the lowest at the points of the further run, among those from at most the 11 highest filled bands to at most the 7 lowest empty ones, with r²SCAN+rVV10's own energies.

At (0.5, 0.5, 0.5):

| ΔE (eV) | From | To | r² along x, y, z (Å²) | f along x | f along y | f along z | Kind |
| --- | --- | --- | --- | --- | --- | --- | --- |
| 0.234 | V1 (Re d 80%) | C1 (Re d 78% and Ho d 12%) | 5.6238, 0.0000, 166.4392 | 0.3453 | 0.0000 | 10.2179 | allowed |
| 0.808 | V2 (Re d 78%) | C1 (Re d 78% and Ho d 12%) | 0.1260, 0.0000, 1.7315 | 0.0267 | 0.0000 | 0.3670 | allowed |
| 0.810 | V3 (Re d 80%) | C1 (Re d 78% and Ho d 12%) | 0.0000, 0.0906, 0.0000 | 0.0000 | 0.0193 | 0.0000 | weak |
| 1.522 | V4 (Re d 75%) | C1 (Re d 78% and Ho d 12%) | 0.1249, 0.0000, 0.6379 | 0.0499 | 0.0000 | 0.2549 | allowed |
| 1.599 | V5 (Re d 75%) | C1 (Re d 78% and Ho d 12%) | 0.0000, 0.0018, 0.0000 | 0.0000 | 0.0007 | 0.0000 | forbidden |
| 1.623 | V1 (Re d 80%) | C2 (Ho d 54% and Re d 30%) | 0.0000, 0.3165, 0.0000 | 0.0000 | 0.1348 | 0.0000 | allowed |
| 1.665 | V1 (Re d 80%) | C3 (Ho d 50% and Re d 35%) | 0.4677, 0.0000, 0.1028 | 0.2044 | 0.0000 | 0.0449 | allowed |
| 2.121 | V1 (Re d 80%) | C4 (Re d 43% and Ho d 41%) | 0.0962, 0.0000, 0.0071 | 0.0536 | 0.0000 | 0.0040 | allowed |
| 2.191 | V1 (Re d 80%) | C5 (Re d 44% and Ho d 40%) | 0.0000, 0.0115, 0.0000 | 0.0000 | 0.0066 | 0.0000 | weak |
| 2.197 | V2 (Re d 78%) | C2 (Ho d 54% and Re d 30%) | 0.0000, 0.3055, 0.0000 | 0.0000 | 0.1761 | 0.0000 | allowed |
| 2.200 | V3 (Re d 80%) | C2 (Ho d 54% and Re d 30%) | 0.0464, 0.0000, 0.0064 | 0.0268 | 0.0000 | 0.0037 | weak |
| 2.238 | V2 (Re d 78%) | C3 (Ho d 50% and Re d 35%) | 0.0444, 0.0000, 0.0239 | 0.0261 | 0.0000 | 0.0140 | weak |

At (0.25, 0.25, 0.5):

| ΔE (eV) | From | To | r² along x, y, z (Å²) | f along x | f along y | f along z | Kind |
| --- | --- | --- | --- | --- | --- | --- | --- |
| 0.238 | V1 (Re d 81%) | C1 (Re d 78% and Ho d 11%) | 4.5827, 0.0000, 120.5988 | 0.2863 | 0.0000 | 7.5335 | allowed |
| 0.800 | V2 (Re d 77% and Ho d 10%) | C1 (Re d 78% and Ho d 11%) | 0.0155, 0.0047, 0.8091 | 0.0033 | 0.0010 | 0.1699 | allowed |
| 0.956 | V3 (Re d 76% and Ho d 16%) | C1 (Re d 78% and Ho d 11%) | 0.0501, 0.1290, 0.7854 | 0.0126 | 0.0324 | 0.1971 | allowed |
| 1.269 | V1 (Re d 81%) | C2 (Ho d 45% and Re d 42%) | 0.0553, 0.0325, 0.0045 | 0.0184 | 0.0108 | 0.0015 | weak |
| 1.341 | V4 (Re d 78%) | C1 (Re d 78% and Ho d 11%) | 0.1668, 0.0007, 1.1628 | 0.0587 | 0.0003 | 0.4092 | allowed |
| 1.656 | V5 (Re d 74%) | C1 (Re d 78% and Ho d 11%) | 0.0045, 0.0133, 0.4097 | 0.0019 | 0.0058 | 0.1781 | allowed |
| 1.831 | V2 (Re d 77% and Ho d 10%) | C2 (Ho d 45% and Re d 42%) | 0.0006, 0.0544, 0.0015 | 0.0003 | 0.0261 | 0.0007 | weak |
| 1.918 | V1 (Re d 81%) | C3 (Ho d 56% and Re d 29%) | 0.0350, 0.0024, 0.0017 | 0.0176 | 0.0012 | 0.0008 | weak |
| 1.979 | V1 (Re d 81%) | C4 (Re d 52% and Ho d 38%) | 0.0051, 0.0354, 0.0205 | 0.0027 | 0.0184 | 0.0106 | weak |
| 1.987 | V3 (Re d 76% and Ho d 16%) | C2 (Ho d 45% and Re d 42%) | 0.0124, 0.0008, 0.0009 | 0.0065 | 0.0004 | 0.0005 | weak |
| 2.191 | V6 (Re d 72% and Ho d 10%) | C1 (Re d 78% and Ho d 11%) | 0.0271, 0.0283, 0.0000 | 0.0156 | 0.0163 | 0.0000 | weak |
| 2.214 | V1 (Re d 81%) | C5 (Ho d 52% and Re d 40%) | 0.0017, 0.1162, 0.0013 | 0.0010 | 0.0675 | 0.0008 | allowed |

At Γ:

| ΔE (eV) | From | To | r² along x, y, z (Å²) | f along x | f along y | f along z | Kind |
| --- | --- | --- | --- | --- | --- | --- | --- |
| 1.053 | V1 (Re d 88%) | C1 (Re d 76%) | 0.0001, 0.0000, 0.0898 | 0.0000 | 0.0000 | 0.0248 | weak |
| 1.245 | V2 (Re d 79% and Ho d 15%) | C1 (Re d 76%) | 0.0000, 0.0014, 0.0000 | 0.0000 | 0.0004 | 0.0000 | forbidden |
| 1.384 | V3 (Re d 77%) | C1 (Re d 76%) | 0.0000, 0.0355, 0.0000 | 0.0000 | 0.0129 | 0.0000 | weak |
| 2.033 | V1 (Re d 88%) | C2 (Ho d 54% and Re d 38%) | 0.0012, 0.0000, 0.0010 | 0.0006 | 0.0000 | 0.0005 | forbidden |
| 2.058 | V4 (Re d 78%) | C1 (Re d 76%) | 0.0000, 0.0025, 0.0000 | 0.0000 | 0.0013 | 0.0000 | weak |
| 2.089 | V1 (Re d 88%) | C3 (Re d 47% and Ho d 39%) | 0.0000, 0.0040, 0.0000 | 0.0000 | 0.0022 | 0.0000 | weak |
| 2.171 | V5 (Re d 67% and Ho d 21%) | C1 (Re d 76%) | 0.0000, 0.0000, 0.0603 | 0.0000 | 0.0000 | 0.0344 | weak |
| 2.226 | V2 (Re d 79% and Ho d 15%) | C2 (Ho d 54% and Re d 38%) | 0.0000, 0.0000, 0.0000 | 0.0000 | 0.0000 | 0.0000 | forbidden |
| 2.235 | V1 (Re d 88%) | C4 (Ho d 51% and Re d 41%) | 0.0009, 0.0000, 0.0041 | 0.0005 | 0.0000 | 0.0024 | weak |
| 2.258 | V6 (Re d 68% and H s 14%) | C1 (Re d 76%) | 0.0174, 0.0000, 0.2825 | 0.0103 | 0.0000 | 0.1674 | allowed |
| 2.281 | V2 (Re d 79% and Ho d 15%) | C3 (Re d 47% and Ho d 39%) | 0.0000, 0.0000, 0.0013 | 0.0000 | 0.0000 | 0.0008 | forbidden |
| 2.357 | V1 (Re d 88%) | C5 (Ho d 52% and Re d 30%) | 0.0000, 0.1339, 0.0000 | 0.0000 | 0.0828 | 0.0000 | allowed |

The lowest transition, at (0.5, 0.5, 0.5), goes from Re d 80% to Re d 78% and Ho d 12%. It is allowed, with f = 10.218 along z.

#### The spectrum

These are rows of VASP's imaginary part, every 0.1 eV and then every 0.5, on the 5×5×13 mesh, from just under the gap, before any shift.

```
  frequency dependent IMAGINARY DIELECTRIC FUNCTION (independent particle, no local field effects) density-density
     E(ev)      X         Y         Z
    0.000000    0.000000    0.000000    0.000000
    0.100000    0.628514    0.003365   17.254495
    0.200000    4.480152    0.023432  123.909634
    0.300000    5.519526    0.034028  154.586846
    0.400000    2.581378    0.025883   73.390083
    0.500000    0.580958    0.012975   16.935473
    0.600000    0.281430    0.018624    8.284508
    0.700000    0.130579    0.020320    3.596381
    0.800000    0.144071    0.067702    2.999660
    0.900000    0.279305    0.223355    3.546782
    1.000000    0.383976    0.402162    3.633957
    1.100000    0.357530    0.434331    2.380969
    1.200000    0.325305    0.441022    1.125716
    1.300000    0.292222    0.411011    0.736379
    1.400000    0.286861    0.310308    1.205390
    1.500000    0.389568    0.330672    2.096357
    1.600000    0.491068    0.468073    2.807980
    1.700000    0.563745    0.582664    2.844420
    1.800000    0.666616    0.663580    2.384526
    1.900000    0.880378    0.788328    2.021782
    2.000000    1.075384    0.857066    1.833385
    2.100000    1.277318    1.072741    1.995570
    2.200000    1.402556    1.534404    2.475078
    2.300000    1.776224    1.749492    3.240218
    2.400000    2.093803    2.099070    4.165109
    2.500000    2.281836    2.458714    4.231371
    2.600000    2.413197    3.017191    3.505638
    2.700000    2.711340    4.147015    3.619242
    2.800000    2.901250    4.943066    4.074365
    2.900000    2.538877    5.224097    3.911249
    3.000000    2.425013    5.324098    4.116651
    3.100000    2.375805    4.573897    4.239494
    3.200000    2.317344    4.207195    4.382541
    3.300000    2.707782    3.777876    4.669973
    3.400000    2.952019    4.026698    5.090361
    3.500000    3.205045    5.124034    5.703008
    3.600000    3.556410    5.638605    5.589252
    3.700000    3.860141    5.639752    5.907064
    3.800000    3.960933    5.535372    5.524422
    3.900000    3.947525    5.230803    4.712008
    4.000000    4.408167    5.652862    4.791580
    4.100000    5.044584    6.135376    4.329865
    4.200000    5.182824    5.802869    3.771193
    4.300000    5.429396    5.641089    3.843163
    4.400000    5.278998    5.477618    4.019783
    4.500000    4.539441    5.768862    4.084100
    4.600000    4.013158    6.057944    3.497657
    4.700000    3.665900    6.053922    3.043703
    4.800000    3.444039    5.737271    2.984848
    4.900000    3.606644    5.847691    3.217205
    5.000000    4.185785    6.825028    3.468455
    5.100000    4.665798    7.611082    3.813712
    5.200000    5.007636    7.197133    3.645923
    5.300000    5.513630    6.486940    3.553278
    5.400000    6.443771    6.258941    3.814144
    5.500000    7.424519    6.494595    4.039502
    5.600000    7.157234    6.041403    4.252447
    5.700000    6.876623    5.459957    4.648041
    5.800000    6.987851    5.780560    4.771100
    5.900000    7.134278    6.432589    5.096136
    6.000000    7.696370    6.449037    5.683131
    6.100000    8.178583    6.330156    6.004667
    6.200000    8.119612    6.366962    6.112365
    6.300000    7.708963    6.606097    6.291042
    6.400000    7.620200    6.942368    6.389591
    6.500000    7.850481    7.083730    6.538558
    6.600000    8.378840    7.135652    6.507216
    6.700000    8.965020    7.220484    6.526202
    6.800000    8.953968    7.163599    6.631107
    6.900000    8.382468    7.384071    6.341246
    7.000000    8.082457    7.905105    6.336619
    7.100000    7.477404    8.290362    6.155148
    7.200000    7.481568    8.538184    5.746285
    7.300000    8.025839    8.801984    5.868514
    7.400000    8.108947    8.622956    6.050322
    7.500000    7.655024    8.122015    6.086993
    7.600000    7.271604    7.938743    6.474379
    7.700000    7.190041    7.531326    6.631134
    7.800000    7.267941    7.422927    6.461071
    7.900000    7.375157    7.985430    6.361932
    8.000000    7.316968    8.096084    6.006620
    8.100000    7.233457    7.850610    5.931784
    8.200000    7.185569    7.754912    6.294087
    8.300000    7.074936    7.467553    6.376514
    8.400000    6.503615    6.716616    5.988946
    8.500000    6.241708    6.052471    5.690994
    8.600000    6.400236    5.908990    5.486625
    8.700000    6.765872    5.986289    5.200235
    8.800000    6.985314    6.111335    5.070315
    8.900000    6.959720    6.183488    5.227752
    9.000000    6.917629    5.839261    5.365455
    9.100000    6.603768    5.373873    5.290399
    9.200000    6.364294    5.036818    5.350931
    9.300000    6.155996    4.963453    5.601996
    9.400000    5.888683    4.996269    5.868639
    9.500000    5.375489    4.763974    5.656707
    9.600000    5.012072    4.478228    5.539033
    9.700000    4.923040    4.377110    5.483433
    9.800000    5.024658    4.558130    5.493195
    9.900000    4.999502    4.601838    5.299762
   10.000000    4.810859    4.284867    5.021884
   10.100000    4.666441    4.163813    4.892627
   10.200000    4.702703    4.143927    4.780925
   10.500000    4.552163    3.828482    4.491592
   11.000000    4.123229    3.468522    4.381039
   11.500000    3.208173    2.905726    3.859139
   12.000000    2.913513    3.083799    3.566922
   12.500000    2.754038    2.894591    3.333082
   13.000000    2.552736    2.481783    2.886539
   13.500000    2.463223    2.240865    2.650643
   14.000000    2.168438    2.081755    2.221925
   14.500000    1.810978    1.946123    1.991657
   15.000000    1.697105    1.808826    1.757517
   15.500000    1.484913    1.622349    1.573052
   16.000000    1.496661    1.575611    1.422593
   16.500000    1.360591    1.374925    1.305207
   17.000000    1.101201    1.311164    0.984780
   17.500000    1.002810    1.166438    0.871886
   18.000000    0.836732    0.943359    0.878035
   18.500000    0.764472    0.825353    0.809602
   19.000000    0.668577    0.709485    0.707456
   19.500000    0.656707    0.669650    0.681649
   20.000000    0.513301    0.557390    0.614694
   20.500000    0.478962    0.498063    0.587346
   21.000000    0.440148    0.451417    0.550218
   21.500000    0.446541    0.442353    0.494858
   22.000000    0.410180    0.421868    0.446356
   22.500000    0.409228    0.417020    0.408039
   23.000000    0.366131    0.377065    0.370168
   23.500000    0.349839    0.339862    0.329108
   24.000000    0.318708    0.334892    0.323499
   24.500000    0.295238    0.312551    0.296740
```

Every transition under 30 eV was moved up by the 0.204 eV that brings the gap to HSE06's, with its dipole kept, and ε₁ was found again. That takes the mean static permittivity from 41.43 to 27.18, with principal values from 7.02 to 66.96.

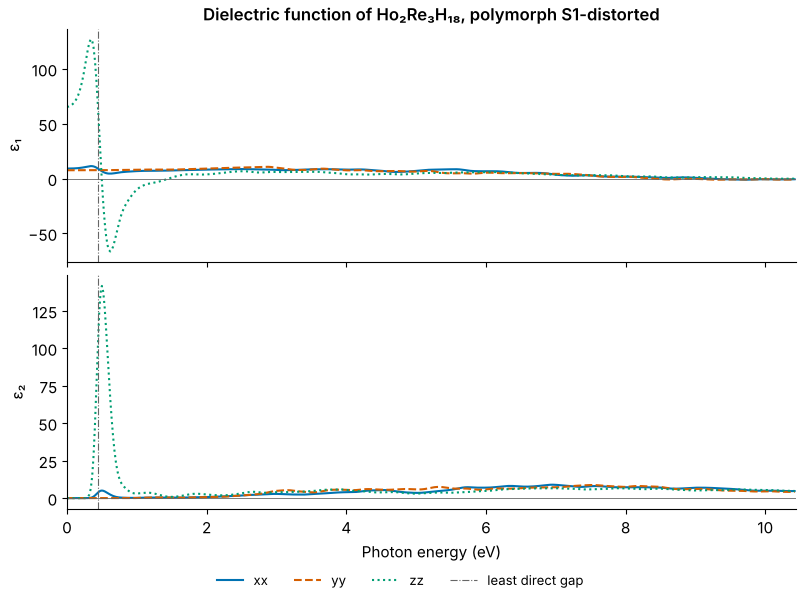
The real (top) and imaginary (bottom) diagonal parts of the dielectric tensor from independent transitions in r²SCAN+rVV10, moved up by 0.20 eV to HSE06's gap, smoothed by 0.05 eV.

The table gives the tensor that results, in the axes above, each value as a mean over 0.02 eV. The complex index is n + ik = √ε, the absorption coefficient is α = 4πk/λ, and the reflectance face on is |(√ε − 1)/(√ε + 1)|². In the table n, k and α are those of the mean of the tensor's diagonal, and R is the mean over its three principal polarisations.

| Energy (eV) | ε₁ xx | ε₁ yy | ε₁ zz | ε₁ xz | ε₂ xx | ε₂ yy | ε₂ zz | ε₂ xz | n | k | α (1/µm) | R (%) |
| --- | --- | --- | --- | --- | --- | --- | --- | --- | --- | --- | --- | --- |
| 0.0 | 9.08 | 7.56 | 64.90 | -10.90 | 0.00 | 0.00 | 0.00 | 0.00 | 5.214 | 0.000 | 0.00 | 34.5 |
| 0.1 | 9.19 | 7.57 | 67.97 | -11.48 | 0.00 | 0.00 | 0.00 | 0.00 | 5.314 | 0.000 | 0.00 | 34.7 |
| 0.2 | 9.66 | 7.58 | 80.78 | -13.90 | 0.00 | 0.00 | 0.00 | 0.00 | 5.716 | 0.000 | 0.00 | 35.6 |
| 0.3 | 11.12 | 7.61 | 120.63 | -21.43 | 0.00 | 0.00 | 0.00 | 0.00 | 6.816 | 0.000 | 0.00 | 37.4 |
| 0.4 | 11.45 | 7.64 | 130.65 | -23.16 | 0.00 | 0.00 | 0.00 | 0.00 | 7.065 | 0.000 | 0.00 | 37.8 |
| 0.5 | 6.17 | 7.65 | -16.10 | 4.63 | 6.03 | 0.04 | 169.27 | -31.75 | 5.371 | 5.441 | 27.57 | 41.4 |
| 0.6 | 4.17 | 7.67 | -75.08 | 15.50 | 2.71 | 0.03 | 77.13 | -14.33 | 2.538 | 5.246 | 31.90 | 43.0 |
| 0.7 | 5.03 | 7.73 | -52.26 | 11.20 | 0.60 | 0.01 | 17.38 | -3.16 | 0.806 | 3.717 | 26.37 | 45.0 |
| 0.8 | 5.98 | 7.81 | -27.42 | 6.51 | 0.28 | 0.01 | 8.32 | -1.43 | 0.644 | 2.227 | 18.06 | 44.5 |
| 0.9 | 6.41 | 7.91 | -17.59 | 4.70 | 0.13 | 0.01 | 3.67 | -0.57 | 0.541 | 1.176 | 10.72 | 45.1 |
| 1.0 | 6.80 | 8.06 | -9.60 | 3.19 | 0.14 | 0.07 | 2.98 | -0.34 | 1.379 | 0.386 | 3.91 | 43.2 |
| 1.1 | 7.02 | 8.18 | -5.82 | 2.39 | 0.27 | 0.22 | 3.57 | -0.46 | 1.808 | 0.375 | 4.18 | 38.6 |
| 1.2 | 7.07 | 8.18 | -4.26 | 2.08 | 0.38 | 0.40 | 3.67 | -0.51 | 1.950 | 0.380 | 4.62 | 35.6 |
| 1.3 | 7.10 | 8.10 | -3.20 | 1.84 | 0.35 | 0.43 | 2.44 | -0.32 | 2.018 | 0.266 | 3.51 | 35.4 |
| 1.4 | 7.21 | 8.13 | -1.25 | 1.49 | 0.32 | 0.43 | 1.14 | -0.17 | 2.172 | 0.145 | 2.06 | 32.6 |
| 1.5 | 7.32 | 8.13 | 0.93 | 1.17 | 0.29 | 0.41 | 0.72 | -0.14 | 2.339 | 0.101 | 1.54 | 16.3 |
| 1.6 | 7.51 | 8.26 | 2.75 | 0.93 | 0.28 | 0.31 | 1.13 | -0.23 | 2.488 | 0.115 | 1.86 | 17.7 |
| 1.7 | 7.71 | 8.51 | 3.84 | 0.87 | 0.39 | 0.33 | 2.05 | -0.36 | 2.592 | 0.178 | 3.08 | 20.1 |
| 1.8 | 7.81 | 8.68 | 3.91 | 0.93 | 0.49 | 0.47 | 2.91 | -0.35 | 2.620 | 0.246 | 4.49 | 21.3 |
| 1.9 | 7.94 | 8.80 | 3.57 | 0.93 | 0.56 | 0.58 | 2.91 | -0.22 | 2.615 | 0.258 | 4.97 | 21.2 |
| 2.0 | 8.13 | 8.96 | 3.71 | 0.86 | 0.67 | 0.66 | 2.37 | -0.10 | 2.643 | 0.233 | 4.72 | 20.9 |
| 2.1 | 8.26 | 9.13 | 4.24 | 0.75 | 0.87 | 0.79 | 2.02 | -0.01 | 2.695 | 0.228 | 4.85 | 21.2 |
| 2.2 | 8.37 | 9.33 | 4.91 | 0.63 | 1.06 | 0.86 | 1.82 | 0.07 | 2.755 | 0.226 | 5.05 | 21.9 |
| 2.3 | 8.40 | 9.70 | 5.72 | 0.43 | 1.27 | 1.05 | 1.95 | 0.07 | 2.829 | 0.252 | 5.87 | 23.0 |
| 2.4 | 8.53 | 9.89 | 6.39 | 0.36 | 1.38 | 1.51 | 2.45 | -0.01 | 2.892 | 0.308 | 7.49 | 24.1 |
| 2.5 | 8.67 | 9.97 | 6.71 | 0.29 | 1.75 | 1.75 | 3.23 | -0.09 | 2.931 | 0.382 | 9.69 | 25.0 |
| 2.6 | 8.53 | 10.18 | 6.50 | 0.37 | 2.09 | 2.07 | 4.12 | -0.21 | 2.936 | 0.470 | 12.38 | 25.6 |
| 2.7 | 8.42 | 10.40 | 5.54 | 0.49 | 2.27 | 2.45 | 4.28 | -0.10 | 2.896 | 0.518 | 14.17 | 25.5 |
| 2.8 | 8.33 | 10.66 | 5.44 | 0.43 | 2.42 | 3.02 | 3.54 | 0.01 | 2.900 | 0.516 | 14.63 | 25.1 |
| 2.9 | 8.25 | 10.78 | 6.06 | 0.32 | 2.71 | 4.11 | 3.59 | 0.03 | 2.951 | 0.588 | 17.28 | 25.9 |
| 3.0 | 7.83 | 9.83 | 5.94 | 0.35 | 2.89 | 4.93 | 4.05 | -0.06 | 2.887 | 0.685 | 20.84 | 25.8 |
| 3.1 | 7.57 | 9.30 | 5.89 | 0.45 | 2.56 | 5.18 | 3.90 | 0.08 | 2.838 | 0.683 | 21.46 | 25.2 |
| 3.2 | 7.76 | 8.18 | 6.05 | 0.31 | 2.42 | 5.36 | 4.12 | 0.26 | 2.799 | 0.709 | 22.99 | 25.1 |
| 3.3 | 7.82 | 7.76 | 5.97 | 0.00 | 2.38 | 4.57 | 4.24 | 0.23 | 2.764 | 0.675 | 22.57 | 24.6 |
| 3.4 | 8.14 | 7.79 | 6.11 | -0.11 | 2.32 | 4.21 | 4.35 | -0.17 | 2.788 | 0.651 | 22.43 | 24.8 |
| 3.5 | 8.42 | 8.11 | 6.13 | 0.33 | 2.69 | 3.80 | 4.67 | -0.46 | 2.826 | 0.658 | 23.35 | 25.4 |
| 3.6 | 8.38 | 8.88 | 6.16 | 0.78 | 2.94 | 4.01 | 5.09 | -0.15 | 2.880 | 0.697 | 25.43 | 26.2 |
| 3.7 | 8.52 | 9.06 | 5.66 | 0.84 | 3.20 | 5.07 | 5.69 | 0.23 | 2.896 | 0.803 | 30.12 | 27.2 |
| 3.8 | 8.44 | 8.32 | 5.09 | 0.94 | 3.55 | 5.63 | 5.58 | 0.72 | 2.835 | 0.868 | 33.42 | 26.9 |
| 3.9 | 8.32 | 7.85 | 4.77 | 0.33 | 3.85 | 5.64 | 5.88 | 1.51 | 2.796 | 0.916 | 36.19 | 27.0 |
| 4.0 | 8.07 | 7.43 | 3.76 | -0.74 | 3.96 | 5.55 | 5.56 | 1.16 | 2.700 | 0.930 | 37.72 | 26.8 |
| 4.1 | 8.15 | 7.45 | 3.79 | -0.77 | 3.95 | 5.23 | 4.74 | 0.42 | 2.686 | 0.864 | 35.91 | 25.7 |
| 4.2 | 8.37 | 7.76 | 3.84 | -0.53 | 4.36 | 5.60 | 4.79 | 0.30 | 2.732 | 0.900 | 38.30 | 26.3 |
| 4.3 | 8.06 | 7.20 | 3.45 | -0.61 | 5.03 | 6.14 | 4.35 | 0.35 | 2.678 | 0.966 | 42.11 | 26.1 |
| 4.4 | 7.50 | 6.69 | 3.77 | -0.73 | 5.18 | 5.83 | 3.77 | 0.21 | 2.621 | 0.939 | 41.90 | 25.0 |
| 4.5 | 7.15 | 6.65 | 4.18 | -0.78 | 5.40 | 5.65 | 3.82 | 0.03 | 2.624 | 0.944 | 43.05 | 25.0 |
| 4.6 | 6.30 | 6.74 | 4.22 | -0.69 | 5.31 | 5.49 | 4.02 | -0.18 | 2.583 | 0.956 | 44.59 | 24.7 |
| 4.7 | 5.97 | 6.91 | 3.89 | -0.54 | 4.58 | 5.75 | 4.10 | -0.15 | 2.546 | 0.945 | 45.00 | 24.3 |
| 4.8 | 6.11 | 6.68 | 3.66 | -0.62 | 4.02 | 6.07 | 3.53 | -0.17 | 2.510 | 0.904 | 44.00 | 23.3 |
| 4.9 | 6.47 | 6.32 | 4.06 | -0.53 | 3.67 | 6.06 | 3.05 | -0.28 | 2.516 | 0.847 | 42.06 | 22.8 |
| 5.0 | 6.96 | 6.28 | 4.60 | -0.54 | 3.45 | 5.74 | 2.98 | -0.18 | 2.564 | 0.791 | 40.09 | 22.9 |
| 5.1 | 7.65 | 6.81 | 4.96 | -0.61 | 3.60 | 5.82 | 3.21 | -0.23 | 2.664 | 0.790 | 40.84 | 24.1 |
| 5.2 | 8.07 | 7.03 | 5.16 | -0.70 | 4.16 | 6.76 | 3.45 | -0.30 | 2.741 | 0.873 | 46.03 | 25.6 |
| 5.3 | 8.14 | 6.04 | 5.11 | -0.70 | 4.64 | 7.62 | 3.80 | -0.45 | 2.720 | 0.984 | 52.85 | 26.5 |
| 5.4 | 8.29 | 4.95 | 4.93 | -0.72 | 5.00 | 7.26 | 3.66 | -0.50 | 2.656 | 0.999 | 54.68 | 26.2 |
| 5.5 | 8.44 | 4.64 | 5.26 | -0.81 | 5.52 | 6.51 | 3.54 | -0.67 | 2.658 | 0.976 | 54.41 | 26.0 |
| 5.6 | 8.57 | 4.99 | 5.55 | -0.75 | 6.41 | 6.24 | 3.80 | -0.99 | 2.718 | 1.009 | 57.27 | 26.6 |
| 5.7 | 7.69 | 4.77 | 5.59 | -0.42 | 7.37 | 6.50 | 4.03 | -1.13 | 2.692 | 1.109 | 64.05 | 27.4 |
| 5.8 | 6.77 | 4.36 | 5.80 | -0.36 | 7.17 | 6.08 | 4.23 | -1.07 | 2.623 | 1.111 | 65.30 | 26.9 |
| 5.9 | 6.69 | 4.74 | 5.78 | -0.24 | 6.92 | 5.47 | 4.64 | -1.26 | 2.627 | 1.080 | 64.59 | 26.5 |
| 6.0 | 6.58 | 5.43 | 5.73 | -0.02 | 6.97 | 5.75 | 4.77 | -1.32 | 2.666 | 1.094 | 66.50 | 27.0 |
| 6.1 | 6.71 | 5.31 | 5.92 | 0.23 | 7.14 | 6.41 | 5.09 | -1.43 | 2.702 | 1.150 | 71.09 | 28.1 |
| 6.2 | 6.57 | 4.90 | 5.79 | 0.66 | 7.66 | 6.45 | 5.65 | -1.38 | 2.692 | 1.224 | 76.90 | 28.9 |
| 6.3 | 6.03 | 4.85 | 5.41 | 0.98 | 8.15 | 6.32 | 5.99 | -1.05 | 2.660 | 1.282 | 81.88 | 29.3 |
| 6.4 | 5.29 | 4.97 | 5.12 | 1.10 | 8.13 | 6.37 | 6.11 | -0.65 | 2.617 | 1.312 | 85.11 | 29.4 |
| 6.5 | 4.97 | 5.04 | 4.86 | 0.97 | 7.73 | 6.60 | 6.28 | -0.24 | 2.591 | 1.325 | 87.31 | 29.4 |
| 6.6 | 5.12 | 4.90 | 4.63 | 0.67 | 7.63 | 6.94 | 6.40 | -0.09 | 2.590 | 1.349 | 90.24 | 29.6 |
| 6.7 | 5.17 | 4.63 | 4.29 | 0.50 | 7.86 | 7.07 | 6.55 | -0.21 | 2.575 | 1.390 | 94.41 | 30.0 |
| 6.8 | 5.10 | 4.48 | 3.98 | 0.56 | 8.36 | 7.11 | 6.49 | -0.23 | 2.561 | 1.429 | 98.49 | 30.4 |
| 6.9 | 4.48 | 4.34 | 3.84 | 0.58 | 8.94 | 7.22 | 6.53 | -0.12 | 2.538 | 1.490 | 104.19 | 31.0 |
| 7.0 | 3.47 | 4.22 | 3.43 | 0.47 | 8.96 | 7.18 | 6.65 | -0.02 | 2.466 | 1.540 | 109.27 | 31.4 |
| 7.1 | 2.95 | 4.42 | 3.14 | 0.34 | 8.39 | 7.37 | 6.34 | -0.01 | 2.415 | 1.526 | 109.78 | 31.0 |
| 7.2 | 2.66 | 4.30 | 3.10 | 0.16 | 8.10 | 7.88 | 6.32 | -0.18 | 2.398 | 1.550 | 113.11 | 31.2 |
| 7.3 | 2.57 | 3.90 | 2.73 | 0.42 | 7.51 | 8.28 | 6.18 | -0.47 | 2.346 | 1.561 | 115.49 | 31.1 |
| 7.4 | 3.03 | 3.45 | 2.82 | 0.69 | 7.47 | 8.52 | 5.75 | -0.26 | 2.344 | 1.546 | 115.96 | 30.8 |
| 7.5 | 2.88 | 2.84 | 3.12 | 0.77 | 8.00 | 8.78 | 5.85 | -0.11 | 2.350 | 1.605 | 121.99 | 31.7 |
| 7.6 | 2.26 | 2.06 | 3.02 | 0.86 | 8.09 | 8.64 | 6.06 | 0.19 | 2.283 | 1.664 | 128.17 | 32.5 |
| 7.7 | 1.75 | 1.67 | 3.02 | 0.63 | 7.69 | 8.14 | 6.08 | 0.57 | 2.209 | 1.654 | 129.05 | 32.1 |
| 7.8 | 1.80 | 1.50 | 2.96 | 0.17 | 7.28 | 7.94 | 6.45 | 0.60 | 2.191 | 1.648 | 130.32 | 32.0 |
| 7.9 | 1.85 | 1.33 | 2.46 | -0.02 | 7.22 | 7.57 | 6.66 | 0.32 | 2.153 | 1.660 | 132.92 | 32.2 |
| 8.0 | 1.85 | 1.62 | 2.09 | 0.08 | 7.25 | 7.42 | 6.46 | 0.17 | 2.137 | 1.648 | 133.59 | 31.9 |
| 8.1 | 1.66 | 1.58 | 1.88 | 0.08 | 7.37 | 7.98 | 6.35 | 0.27 | 2.137 | 1.692 | 138.87 | 32.6 |
| 8.2 | 1.41 | 0.83 | 1.70 | -0.01 | 7.31 | 8.10 | 6.02 | 0.22 | 2.071 | 1.725 | 143.35 | 33.1 |
| 8.3 | 1.22 | 0.44 | 1.95 | -0.06 | 7.23 | 7.84 | 5.93 | 0.19 | 2.038 | 1.718 | 144.49 | 33.0 |
| 8.4 | 1.03 | 0.06 | 1.88 | -0.05 | 7.20 | 7.76 | 6.29 | 0.13 | 2.018 | 1.755 | 149.42 | 33.8 |
| 8.5 | 0.63 | -0.55 | 1.34 | -0.11 | 7.08 | 7.49 | 6.37 | 0.15 | 1.932 | 1.806 | 155.60 | 34.9 |
| 8.6 | 0.46 | -0.92 | 0.99 | -0.16 | 6.53 | 6.75 | 6.00 | 0.04 | 1.818 | 1.768 | 154.09 | 34.4 |
| 8.7 | 0.80 | -0.72 | 0.95 | -0.05 | 6.26 | 6.07 | 5.71 | -0.02 | 1.784 | 1.685 | 148.55 | 32.8 |
| 8.8 | 1.05 | -0.31 | 0.89 | -0.04 | 6.41 | 5.90 | 5.50 | 0.10 | 1.803 | 1.646 | 146.80 | 31.9 |
| 8.9 | 1.02 | -0.25 | 0.93 | -0.13 | 6.76 | 5.99 | 5.22 | 0.15 | 1.815 | 1.650 | 148.87 | 31.9 |
| 9.0 | 0.65 | -0.26 | 1.18 | -0.30 | 6.99 | 6.09 | 5.07 | 0.19 | 1.816 | 1.666 | 151.96 | 32.1 |
| 9.1 | 0.28 | -0.61 | 1.34 | -0.53 | 6.95 | 6.17 | 5.22 | 0.02 | 1.797 | 1.701 | 156.90 | 33.0 |
| 9.2 | -0.10 | -1.01 | 1.25 | -0.53 | 6.91 | 5.87 | 5.36 | -0.31 | 1.746 | 1.732 | 161.47 | 34.0 |
| 9.3 | -0.46 | -1.10 | 1.18 | -0.33 | 6.60 | 5.40 | 5.29 | -0.48 | 1.679 | 1.716 | 161.73 | 34.0 |
| 9.4 | -0.60 | -0.97 | 1.28 | -0.15 | 6.38 | 5.05 | 5.34 | -0.49 | 1.658 | 1.686 | 160.65 | 33.5 |
| 9.5 | -0.80 | -0.76 | 1.29 | -0.13 | 6.17 | 4.96 | 5.60 | -0.43 | 1.657 | 1.683 | 162.08 | 33.5 |
| 9.6 | -1.06 | -0.83 | 0.91 | -0.08 | 5.90 | 5.00 | 5.87 | -0.57 | 1.624 | 1.722 | 167.51 | 34.5 |
| 9.7 | -1.15 | -0.97 | 0.54 | 0.12 | 5.39 | 4.77 | 5.67 | -0.59 | 1.545 | 1.707 | 167.81 | 34.5 |
| 9.8 | -0.94 | -0.89 | 0.46 | 0.26 | 5.03 | 4.48 | 5.54 | -0.45 | 1.513 | 1.657 | 164.62 | 33.6 |
| 9.9 | -0.68 | -0.65 | 0.34 | 0.24 | 4.92 | 4.38 | 5.48 | -0.35 | 1.518 | 1.623 | 162.89 | 32.6 |
| 10.0 | -0.60 | -0.57 | 0.18 | 0.30 | 5.01 | 4.55 | 5.49 | -0.27 | 1.533 | 1.637 | 165.94 | 32.7 |
| 10.1 | -0.74 | -0.84 | -0.13 | 0.15 | 5.00 | 4.60 | 5.31 | -0.09 | 1.489 | 1.669 | 170.86 | 33.8 |
| 10.2 | -0.80 | -0.98 | -0.16 | -0.08 | 4.82 | 4.30 | 5.02 | -0.29 | 1.434 | 1.644 | 169.97 | 33.7 |
| 10.3 | -0.74 | -0.85 | -0.16 | 0.10 | 4.67 | 4.16 | 4.89 | -0.52 | 1.420 | 1.612 | 168.31 | 32.9 |
| 10.4 | -0.66 | -0.94 | -0.14 | 0.29 | 4.70 | 4.14 | 4.79 | -0.47 | 1.414 | 1.606 | 169.29 | 32.8 |
| 10.5 | -0.80 | -0.99 | -0.17 | 0.37 | 4.69 | 3.88 | 4.78 | -0.37 | 1.386 | 1.605 | 170.80 | 33.1 |
| 11.0 | -0.99 | -0.79 | -0.28 | 0.50 | 4.46 | 3.54 | 4.07 | -0.14 | 1.303 | 1.544 | 172.10 | 32.3 |
| 11.5 | -1.44 | -0.87 | -0.68 | 0.38 | 3.54 | 3.20 | 4.11 | -0.04 | 1.174 | 1.541 | 179.60 | 34.1 |
| 12.0 | -1.20 | -0.48 | -0.94 | 0.39 | 3.24 | 3.17 | 3.88 | 0.06 | 1.155 | 1.485 | 180.62 | 32.6 |
| 12.5 | -1.00 | -0.65 | -0.91 | 0.17 | 2.79 | 2.87 | 3.16 | 0.35 | 1.050 | 1.399 | 177.20 | 32.1 |
| 13.0 | -0.77 | -0.78 | -1.05 | -0.04 | 2.50 | 2.65 | 2.97 | 0.11 | 0.994 | 1.362 | 179.48 | 31.8 |
| 13.5 | -0.80 | -0.78 | -0.98 | 0.15 | 2.61 | 2.55 | 2.85 | 0.00 | 0.988 | 1.353 | 185.15 | 31.6 |
| 14.0 | -1.00 | -0.65 | -1.09 | -0.07 | 2.24 | 2.10 | 2.37 | 0.06 | 0.866 | 1.290 | 183.02 | 32.6 |
| 14.5 | -0.89 | -0.65 | -0.92 | 0.07 | 1.82 | 2.00 | 1.95 | 0.05 | 0.797 | 1.206 | 177.25 | 32.0 |
| 15.0 | -0.74 | -0.67 | -0.89 | 0.00 | 1.79 | 1.85 | 1.89 | 0.07 | 0.784 | 1.176 | 178.79 | 31.3 |
| 15.5 | -0.81 | -0.63 | -0.83 | 0.04 | 1.66 | 1.65 | 1.69 | 0.09 | 0.733 | 1.137 | 178.61 | 31.8 |
| 16.0 | -0.57 | -0.54 | -0.80 | 0.06 | 1.54 | 1.63 | 1.63 | 0.07 | 0.737 | 1.085 | 175.96 | 29.7 |
| 16.5 | -0.64 | -0.60 | -0.76 | 0.04 | 1.40 | 1.47 | 1.35 | 0.00 | 0.667 | 1.054 | 176.32 | 31.5 |
| 17.0 | -0.63 | -0.49 | -0.75 | 0.02 | 1.21 | 1.39 | 1.12 | 0.03 | 0.618 | 1.004 | 172.98 | 32.2 |
| 17.5 | -0.57 | -0.54 | -0.51 | 0.02 | 1.10 | 1.26 | 0.92 | 0.03 | 0.582 | 0.936 | 166.10 | 31.4 |
| 18.0 | -0.52 | -0.56 | -0.36 | 0.00 | 0.85 | 1.07 | 0.92 | 0.05 | 0.538 | 0.879 | 160.41 | 31.5 |
| 18.5 | -0.43 | -0.42 | -0.30 | 0.02 | 0.80 | 0.89 | 0.84 | 0.00 | 0.521 | 0.810 | 151.91 | 29.9 |
| 19.0 | -0.30 | -0.36 | -0.26 | 0.05 | 0.67 | 0.73 | 0.80 | 0.01 | 0.494 | 0.741 | 142.64 | 29.0 |
| 19.5 | -0.20 | -0.22 | -0.17 | 0.05 | 0.65 | 0.66 | 0.71 | 0.00 | 0.504 | 0.671 | 132.64 | 25.8 |
| 20.0 | -0.18 | -0.21 | -0.12 | 0.04 | 0.55 | 0.58 | 0.66 | 0.01 | 0.475 | 0.628 | 127.33 | 26.3 |
| 20.5 | -0.06 | -0.06 | -0.04 | 0.04 | 0.51 | 0.52 | 0.61 | 0.03 | 0.497 | 0.551 | 114.40 | 22.0 |
| 21.0 | 0.02 | -0.03 | 0.01 | 0.02 | 0.48 | 0.48 | 0.58 | 0.06 | 0.507 | 0.507 | 107.96 | 20.0 |
| 21.5 | 0.09 | 0.08 | 0.05 | 0.00 | 0.46 | 0.45 | 0.51 | 0.04 | 0.524 | 0.450 | 98.15 | 17.0 |
| 22.0 | 0.15 | 0.13 | 0.11 | 0.01 | 0.42 | 0.42 | 0.48 | 0.03 | 0.543 | 0.406 | 90.62 | 14.7 |
| 22.5 | 0.21 | 0.20 | 0.16 | 0.02 | 0.40 | 0.41 | 0.43 | 0.03 | 0.567 | 0.363 | 82.83 | 12.3 |
| 23.0 | 0.24 | 0.24 | 0.22 | 0.00 | 0.38 | 0.39 | 0.39 | 0.04 | 0.584 | 0.329 | 76.74 | 10.8 |
| 23.5 | 0.30 | 0.28 | 0.30 | 0.00 | 0.36 | 0.35 | 0.35 | 0.02 | 0.613 | 0.288 | 68.71 | 8.7 |
| 24.0 | 0.35 | 0.34 | 0.36 | -0.01 | 0.34 | 0.33 | 0.34 | 0.02 | 0.648 | 0.259 | 62.95 | 6.9 |
| 24.5 | 0.40 | 0.40 | 0.42 | 0.01 | 0.31 | 0.30 | 0.31 | 0.01 | 0.678 | 0.228 | 56.64 | 5.4 |
| 25.0 | 0.46 | 0.45 | 0.49 | -0.01 | 0.30 | 0.28 | 0.30 | 0.01 | 0.714 | 0.206 | 52.08 | 4.2 |

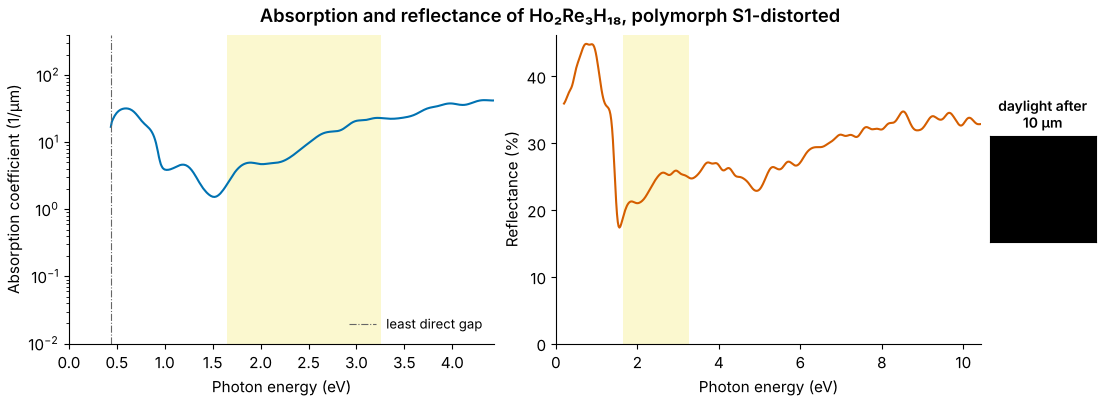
The absorption coefficient of the mean permittivity (left), and the reflectance face on as a mean over polarisations, smoothed by 0.05 eV (middle), moved up by 0.20 eV to HSE06's gap. Yellow marks the visible range. The square is the colour of daylight after 10 µm of the crystal, with no loss to reflection.

Daylight that has passed 10 µm of the crystal has the CIELAB coordinates L* 0, a* 0, b* 0, which is black. With no shift it has L* 0, a* 0, b* 0, which is black. Daylight and the eye are the CIE's standards, D65 and the observer of 1931.

These are the most prominent peaks of the mean ε₂ between bands below 10 eV, after smoothing by 0.1 eV. The shares are those of the transitions within 0.25 eV of each, by the shells on which they start and end.

| Energy (eV) | ε₂ | Largest shares |
| --- | --- | --- |
| 0.52 | 33.64 | Re d → Re d 62% and Re d → Ho d 8% |
| 6.98 | 7.51 | Re d → Ho d 23%, Re d → Re d 17% and H s → Ho d 15% |

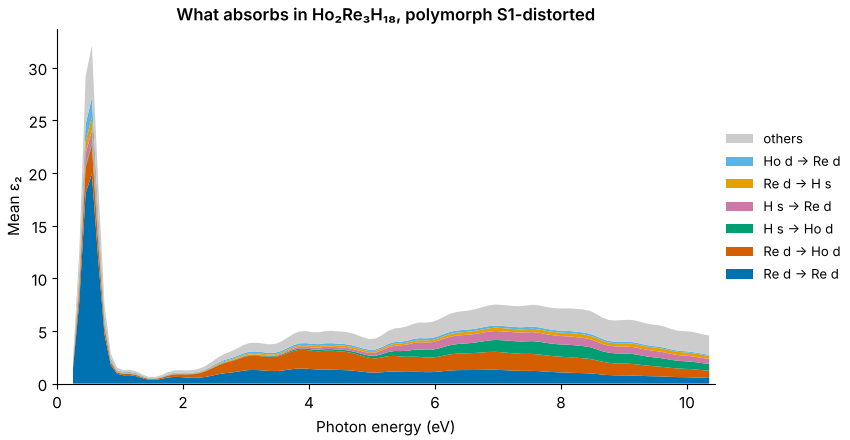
The mean ε₂, moved up by 0.20 eV to HSE06's gap, smoothed by 0.1 eV and split by the shells on which its transitions start and end. The shares are those at the coarser mesh's points, by the states' weights in the atoms' spheres.

#### Energy loss and films

A fast electron loses energy in proportion to −Im(1/ε), which peaks at a plasmon, where ε₁ passes through zero. A peak at which ε₁ stays far from zero comes from transitions between bands, and the main plasmon can lie above the range shown. Local fields, which are left out, move such peaks, and transitions above 30 eV count here only by their static part.

A free-standing film of thickness d passes the share |(1 − r²) e^(iδ) / (1 − r² e^(2iδ))|² of the light, with r = (√ε − 1)/(√ε + 1) and δ = 2π √ε d/λ. The table gives it in %, for the mean permittivity.

| Wavelength (nm) | 50 nm | 200 nm | 1000 nm |
| --- | --- | --- | --- |
| 193 | 0.9 | 0.0 | 0.0 |
| 248 | 9.2 | 0.0 | 0.0 |
| 355 | 20.3 | 0.6 | 0.0 |
| 405 | 20.5 | 0.9 | 0.0 |
| 486 | 27.3 | 6.0 | 0.0 |
| 589 | 35.9 | 26.0 | 0.5 |
| 656 | 38.2 | 21.3 | 0.4 |
| 1064 | 63.1 | 33.6 | 0.8 |
| 1550 | 48.6 | 3.8 | 0.0 |
| 2500 | 4.4 | 0.1 | 0.0 |

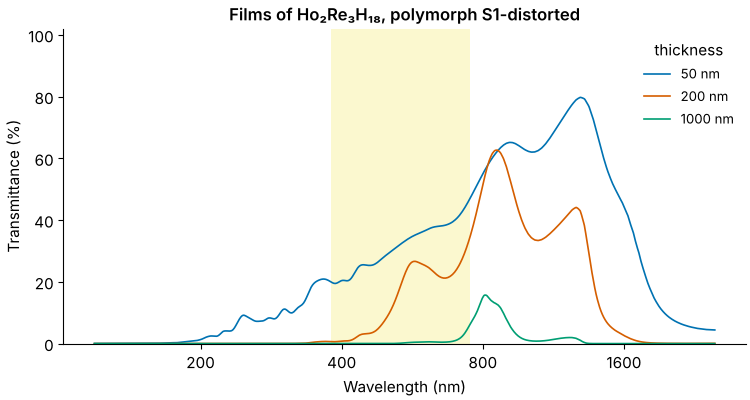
The transmittance of free-standing films of fine grains, with their interference fringes, moved up by 0.20 eV to HSE06's gap. Yellow marks the visible range.

#### Refractive index

Under the gap the principal indices are the roots of the tensor's eigenvalues, and the birefringence is the greatest less the least. The lattice's part, which lowers the index in the infrared, is left out.

| Wavelength (nm) | Least | Middle | Greatest | Mean | Birefringence |
| --- | --- | --- | --- | --- | --- |
| 5000 | 2.656 | 2.755 | 9.918 | 5.110 | 7.262 |

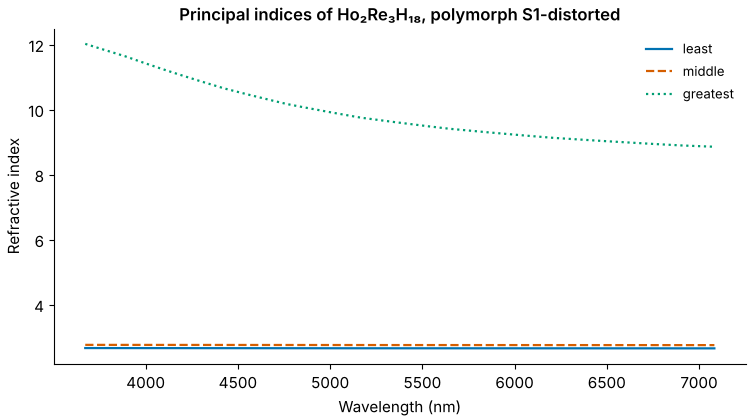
The three principal refractive indices where the crystal doesn't absorb by direct transitions, moved up by 0.20 eV to HSE06's gap. The lattice's part is left out.

#### As a solar absorber

A film of thickness d with a mirror behind it absorbs the share 1 − exp(−2αd) of each energy in the standard spectrum AM1.5G (ASTM G173, 1000 W/m²), which gives its short-circuit current J. Its dark current is taken as the emission of a perfect absorber with its gap of 0.3972 eV, without spin–orbit coupling, at 300 K: J₀ = 2πq (kT)³ (x² + 2x + 2) exp(−x)/(h³c²) = 1.56e-02 mA/cm², with q the electron's charge and x the gap over kT. So a weak edge lowers the current, and isn't allowed to raise the open-circuit voltage, V = kT ln(J/J₀ + 1)/q. The efficiency is the greatest power on the diode's curve, J × V × the fill factor, over the sunlight's. All the sunlight above the gap would give 67.0 mA/cm² and 9.5%, which is Shockley and Queisser's limit. Defects, reflection and transport are left out.

| Thickness (nm) | J (mA/cm²) | Share of the light above the gap (%) | V (V) | Fill factor | Efficiency (%) |
| --- | --- | --- | --- | --- | --- |
| 50 | 32.88 | 49 | 0.198 | 0.640 | 4.2 |
| 100 | 44.63 | 67 | 0.206 | 0.648 | 5.9 |
| 200 | 55.62 | 83 | 0.211 | 0.653 | 7.7 |
| 500 | 64.50 | 96 | 0.215 | 0.657 | 9.1 |
| 1000 | 66.46 | 99 | 0.216 | 0.658 | 9.4 |
| 2000 | 66.77 | 100 | 0.216 | 0.658 | 9.5 |
| 5000 | 66.78 | 100 | 0.216 | 0.658 | 9.5 |

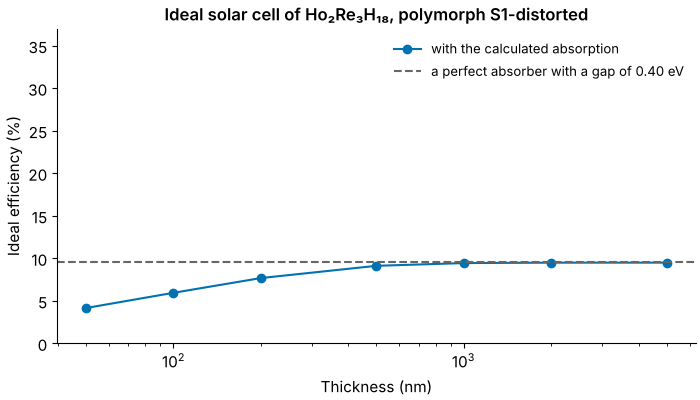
An ideal solar cell's efficiency against the film's thickness, with two passes of the light and a perfect absorber's dark current.

#### Error bars

Each value was found again from the coarser mesh's spectrum, and with the gap raised by its own error bar. Its error bar is the root of the sum of the two changes' squares. That covers the sampling of the Brillouin zone alone. The last column has each value with r²SCAN+rVV10's own gap, and so shows how much it hangs on the functional. Neither covers excitons, local fields or the lattice's motion.

|  | Finer mesh | Coarser mesh | Gap raised by its error bar | ± | With no shift |
| --- | --- | --- | --- | --- | --- |
| Mean electronic permittivity after the shift | 27.181 | 22.135 | 26.702 | 5.069 | 41.429 |
| Least principal permittivity | 7.024 | 7.025 | 7.011 | 0.013 | 7.278 |
| Greatest principal permittivity | 66.955 | 51.817 | 65.544 | 15.203 | 109.167 |
| Mean index at 5000 nm | 5.1098 | 4.5576 | 5.0248 | 0.5587 | – |
| Birefringence at 5000 nm without local fields | 7.2620 | 5.6072 | 7.0151 | 1.6731 | – |
| Energy at which absorption first reaches 1 per µm (eV) | 0.438 | 0.438 | 0.449 | 0.011 | 0.234 |
| Absorption 0.5 eV above the least direct gap (1/µm) | 6.18 | 3.44 | 6.48 | 2.75 | 2.76 |
| Absorption 1 eV above the least direct gap (1/µm) | 1.78 | 1.66 | 1.80 | 0.12 | 1.42 |
| Ideal solar efficiency of a 500 nm film (%) | 9.12 | 9.05 | 9.68 | 0.57 | – |
| Ideal solar efficiency of a 2 µm film (%) | 9.49 | 9.49 | 10.06 | 0.57 | – |
| Solar limit of a perfect absorber with the same gap (%) | 9.53 | 9.53 | 10.08 | 0.56 | – |
| Reflectance at 589 nm (%) | 21.24 | 21.85 | 21.13 | 0.63 | 24.04 |

The error bar of HSE06's gaps is the 0.0112 eV between its two meshes, and covers the mesh alone.

#### Limits

Carriers that heat excites across so narrow a gap are left out of the infrared index.

The shift rests on HSE06. Another hybrid can give another gap, which the error bars don't cover.

Local fields differ between the axes, so they can change the birefringence by far more than its error bar here. A self-consistent response to a field includes them, and this spectrum doesn't.

Gaussians at a few k-points give the absorption just above the edge as separate bumps, and what they spill under the least direct gap is cut from ε₂ but kept in ε₁. So the onset and any thin film's efficiency are rough.

```

mean electronic permittivity after the shift: 27.18 + 0.04 = 27.22, not 27.18 (0.1% more)
mean index at 5000 nm: 5.115, not 5.110 (0.1% more)
that is more than the sum rule allowed for, which gave no true bound
local fields are still left out, and the other values, tables and pictures keep the first bands
wall time: 745 s on 16 CPU cores (Intel(R) Xeon(R) Processor)
```

Further known sources of error: the limited number of empty bands.

## Carrier masses of Ho2Re3H18 (S1-distorted)

The bands are VASP's, in r²SCAN, with a Hubbard U where the polymorph has one.

The values are those of state S1-distorted, which stands for the polymorph.

### The bands

The cell, in Å, is the one relaxed in r²SCAN+rVV10, with 46 atoms. Tensors below are in its Cartesian frame, directions in square brackets are the nearest short multiples of its vectors, within 8°, and k-points are fractions of its reciprocal vectors.

```
    5.1519    -3.7064     0.0311
    5.1519     3.7064     0.0311
   -1.8075     0.0000     9.4119
```

The density was found in r²SCAN without spin–orbit coupling, in VASP, with plane waves to 500 eV on a 5×5×12 mesh. rVV10, which serves the forces, is left out.

VASP printed these iterations, with the energy, its change and the residuals:

```
       N       E                     dE             d eps       ncg     rms          rms(c)
DAV:   1    -0.590219999170E+03   -0.59022E+03   -0.47356E+00 33903   0.110E+01    0.273E+01
DAV:   2    -0.590088054831E+03    0.13194E+00   -0.35273E-01 38052   0.298E+00    0.254E+01
DAV:   3    -0.590089213632E+03   -0.11588E-02   -0.83733E-02 37899   0.147E+00    0.166E+01
DAV:   4    -0.590099963320E+03   -0.10750E-01   -0.47322E-02 38169   0.130E+00    0.281E+00
DAV:   5    -0.590085949214E+03    0.14014E-01   -0.16888E-02 38664   0.930E-01    0.263E+00
DAV:   6    -0.590086065485E+03   -0.11627E-03   -0.35702E-03 38115   0.268E-01    0.184E+00
DAV:   7    -0.590085929687E+03    0.13580E-03   -0.44194E-04 31257   0.929E-02    0.429E-01
DAV:   8    -0.590085902202E+03    0.27485E-04   -0.43792E-05 17325   0.508E-02    0.513E-01
DAV:   9    -0.590085860769E+03    0.41433E-04   -0.26178E-04 28836   0.665E-02    0.558E-02
DAV:  10    -0.590085860020E+03    0.74914E-06   -0.29316E-05 15624   0.468E-02
   1 F= -.59008586E+03 E0= -.59008586E+03  d E =-.331162E-08
```

Transport needs the bands' slopes within a few kT of each edge, which a uniform mesh smooths over where a valley is narrow. So the levels were found on an 8×8×16 mesh, and its spacing was then halved, up to three times, wherever a band bends sharply near an edge. That gave 320 distinct k-points, 294 of them on the uniform mesh. 4 valence and 2 conduction bands come within 1.2 eV of the edges, and BoltzTraP2 fitted each by a Fourier series that reaches 278 Å in real space. The density, the levels and the fit took 927 s on 60 CPUs (Intel Xeon).

These are the levels in eV that VASP returned at the 160 k-points that come nearest to either edge, with the nearest first. V1 is the highest valence level and C1 the lowest conduction level.

| k | V3 | V2 | V1 | C1 | C2 |
| --- | --- | --- | --- | --- | --- |
| (0.5, 0.5, 0.5) | 3.5525 | 3.5556 | 4.1310 | 4.3656 | 5.7584 |
| (0.125, 0.125, 0.5) | 3.3220 | 3.4345 | 4.0717 | 4.3243 | 5.4260 |
| (0.125, 0.25, 0.5) | 3.3289 | 3.4700 | 4.0777 | 4.3248 | 5.3964 |
| (0.25, 0.25, 0.5) | 3.3667 | 3.5230 | 4.0873 | 4.3258 | 5.3600 |
| (0.438, 0.5, 0.5) | 3.5298 | 3.5609 | 4.1276 | 4.3626 | 5.7004 |
| (0.438, 0.438, 0.5) | 3.5157 | 3.5762 | 4.1259 | 4.3605 | 5.6262 |
| (0, 0, 0.5) | 3.3508 | 3.3608 | 4.0673 | 4.3291 | 5.6646 |
| (0, 0.125, 0.5) | 3.3246 | 3.3851 | 4.0699 | 4.3297 | 5.5576 |
| (0.125, 0.375, 0.5) | 3.3368 | 3.4767 | 4.0811 | 4.3299 | 5.4623 |
| (0.438, −0.438, 0.5) | 3.5259 | 3.5302 | 4.1230 | 4.3590 | 5.7616 |
| (0, 0.25, 0.5) | 3.3107 | 3.4044 | 4.0747 | 4.3322 | 5.5291 |
| (0.25, 0.375, 0.5) | 3.3996 | 3.5424 | 4.0957 | 4.3339 | 5.4273 |
| (0.125, 0.5, 0.5) | 3.3124 | 3.4528 | 4.0800 | 4.3342 | 5.5679 |
| (0, 0.375, 0.5) | 3.2949 | 3.4236 | 4.0768 | 4.3349 | 5.5717 |
| (0.25, −0.25, 0.5) | 3.3387 | 3.3529 | 4.0799 | 4.3349 | 5.7024 |
| (0.312, 0.312, 0.5) | 3.4139 | 3.5587 | 4.0994 | 4.3349 | 5.4052 |
| (0.125, −0.125, 0.5) | 3.3307 | 3.3415 | 4.0731 | 4.3350 | 5.6742 |
| (0.25, −0.375, 0.5) | 3.3606 | 3.4224 | 4.0868 | 4.3356 | 5.6688 |
| (0.125, −0.375, 0.5) | 3.2944 | 3.4076 | 4.0779 | 4.3357 | 5.6292 |
| (0.375, 0.5, 0.5) | 3.4911 | 3.5515 | 4.1186 | 4.3549 | 5.6354 |
| (0.375, 0.438, 0.5) | 3.4861 | 3.5739 | 4.1185 | 4.3537 | 5.5613 |
| (0, 0.5, 0.5) | 3.2757 | 3.4366 | 4.0771 | 4.3360 | 5.6057 |
| (0.125, −0.25, 0.5) | 3.3092 | 3.3600 | 4.0764 | 4.3367 | 5.6433 |
| (0.25, 0.5, 0.5) | 3.3951 | 3.5019 | 4.0949 | 4.3383 | 5.5580 |
| (0.5, 0.5, 0.469) | 3.5405 | 3.5657 | 4.1154 | 4.3814 | 5.7577 |
| (0.312, 0.375, 0.5) | 3.4356 | 3.5661 | 4.1051 | 4.3407 | 5.4507 |
| (0.375, 0.375, 0.5) | 3.4666 | 3.5780 | 4.1135 | 4.3482 | 5.4973 |
| (0.375, −0.438, 0.5) | 3.4819 | 3.5129 | 4.1135 | 4.3515 | 5.7077 |
| (0.438, 0.5, −0.469) | 3.5157 | 3.5711 | 4.1124 | 4.3777 | 5.7076 |
| (0.438, 0.5, 0.469) | 3.5411 | 3.5499 | 4.1122 | 4.3788 | 5.6938 |
| (0.438, 0.438, −0.469) | 3.4997 | 3.5859 | 4.1114 | 4.3746 | 5.6345 |
| (0.438, 0.438, 0.469) | 3.5295 | 3.5647 | 4.1102 | 4.3774 | 5.6189 |
| (0.312, 0.438, 0.5) | 3.4462 | 3.5569 | 4.1078 | 4.3448 | 5.5136 |
| (0.375, −0.375, 0.5) | 3.4594 | 3.4669 | 4.1048 | 4.3453 | 5.7622 |
| (0.312, 0.312, −0.469) | 3.3931 | 3.5664 | 4.0890 | 4.3455 | 5.4125 |
| (0.312, 0.5, 0.5) | 3.4438 | 3.5299 | 4.1066 | 4.3457 | 5.5862 |
| (0.438, −0.438, 0.469) | 3.5154 | 3.5389 | 4.1079 | 4.3744 | 5.7606 |
| (0.375, 0.438, −0.469) | 3.4693 | 3.5825 | 4.1045 | 4.3671 | 5.5703 |
| (0.375, 0.5, 0.469) | 3.5024 | 3.5421 | 4.1044 | 4.3701 | 5.6278 |
| (0.375, 0.438, 0.469) | 3.5006 | 3.5636 | 4.1035 | 4.3702 | 5.5539 |
| (0.375, 0.5, −0.469) | 3.4770 | 3.5599 | 4.1032 | 4.3698 | 5.6442 |
| (0.312, 0.375, −0.469) | 3.4162 | 3.5738 | 4.0931 | 4.3525 | 5.4590 |
| (0.375, 0.375, −0.469) | 3.4479 | 3.5864 | 4.1009 | 4.3603 | 5.5062 |
| (0.375, −0.438, 0.469) | 3.4882 | 3.5063 | 4.0998 | 4.3658 | 5.7008 |
| (0.375, 0.375, 0.469) | 3.4830 | 3.5677 | 4.0981 | 4.3652 | 5.4902 |
| (0.312, 0.438, −0.469) | 3.4296 | 3.5641 | 4.0935 | 4.3586 | 5.5226 |
| (0.125, 0.125, −0.438) | 3.2965 | 3.4464 | 4.0337 | 4.3597 | 5.4262 |
| (0.312, 0.5, −0.469) | 3.4307 | 3.5362 | 4.0905 | 4.3614 | 5.5956 |
| (0.125, 0.25, −0.438) | 3.2902 | 3.4834 | 4.0401 | 4.3622 | 5.4011 |
| (0.25, 0.25, −0.438) | 3.3239 | 3.5362 | 4.0512 | 4.3642 | 5.3715 |
| (0, 0.125, −0.438) | 3.3002 | 3.4022 | 4.0301 | 4.3663 | 5.5569 |
| (0, 0, 0.438) | 3.3420 | 3.3729 | 4.0268 | 4.3687 | 5.6656 |
| (0, 0.25, −0.438) | 3.2780 | 3.4184 | 4.0353 | 4.3690 | 5.5330 |
| (0.125, 0.125, 0.438) | 3.3509 | 3.4220 | 4.0317 | 4.3695 | 5.4345 |
| (0.125, 0.25, 0.438) | 3.3633 | 3.4533 | 4.0372 | 4.3708 | 5.4009 |
| (0.125, −0.375, 0.438) | 3.2896 | 3.4029 | 4.0407 | 4.3723 | 5.6345 |
| (0, 0.125, 0.438) | 3.3502 | 3.3685 | 4.0296 | 4.3729 | 5.5642 |
| (0.125, 0.5, 0.438) | 3.3130 | 3.4507 | 4.0437 | 4.3731 | 5.5676 |
| (0.125, 0.375, 0.438) | 3.3553 | 3.4676 | 4.0422 | 4.3737 | 5.4631 |
| (0.125, −0.25, 0.438) | 3.2917 | 3.3661 | 4.0375 | 4.3741 | 5.6567 |
| (0.25, 0.25, 0.438) | 3.4041 | 3.5045 | 4.0435 | 4.3741 | 5.3587 |
| (0.125, 0.375, −0.438) | 3.3050 | 3.4834 | 4.0365 | 4.3751 | 5.4701 |
| (0.125, −0.125, 0.438) | 3.3082 | 3.3613 | 4.0327 | 4.3753 | 5.6719 |
| (0, 0.375, −0.438) | 3.2812 | 3.4206 | 4.0345 | 4.3761 | 5.5754 |
| (0.25, −0.375, 0.438) | 3.3585 | 3.4191 | 4.0470 | 4.3761 | 5.6634 |
| (0.5, 0.5, 0.438) | 3.5249 | 3.5755 | 4.0778 | 4.4200 | 5.7556 |
| (0.25, −0.25, 0.438) | 3.3245 | 3.3593 | 4.0375 | 4.3782 | 5.7053 |
| (0, 0.25, 0.438) | 3.3318 | 3.3922 | 4.0336 | 4.3784 | 5.5300 |
| (0.25, 0.375, −0.438) | 3.3590 | 3.5546 | 4.0527 | 4.3785 | 5.4434 |
| (0.25, 0.5, 0.438) | 3.4074 | 3.4920 | 4.0549 | 4.3816 | 5.5480 |
| (0, 0.5, 0.438) | 3.2709 | 3.4334 | 4.0333 | 4.3818 | 5.6063 |
| (0, 0.375, 0.438) | 3.2956 | 3.4242 | 4.0343 | 4.3823 | 5.5711 |
| (0.25, 0.375, 0.438) | 3.4299 | 3.5246 | 4.0513 | 4.3826 | 5.4208 |
| (0.125, −0.25, −0.438) | 3.3038 | 3.3634 | 4.0331 | 4.3827 | 5.6341 |
| (0.375, 0.5, 0.438) | 3.5091 | 3.5335 | 4.0687 | 4.4077 | 5.6217 |
| (0.375, 0.375, −0.438) | 3.4267 | 3.5933 | 4.0678 | 4.3943 | 5.5168 |
| (0.125, 0.5, −0.438) | 3.3004 | 3.4504 | 4.0291 | 4.3867 | 5.5750 |
| (0.25, −0.375, −0.438) | 3.3484 | 3.4249 | 4.0369 | 4.3871 | 5.6823 |
| (0.375, 0.5, −0.438) | 3.4603 | 3.5670 | 4.0670 | 4.4064 | 5.6542 |
| (0.125, −0.375, −0.438) | 3.2882 | 3.4076 | 4.0293 | 4.3878 | 5.6281 |
| (0.25, 0.5, −0.438) | 3.3701 | 3.5089 | 4.0431 | 4.3909 | 5.5770 |
| (0.375, 0.375, 0.438) | 3.4975 | 3.5554 | 4.0628 | 4.4030 | 5.4852 |
| (0.375, −0.375, 0.438) | 3.4399 | 3.4792 | 4.0561 | 4.3950 | 5.7547 |
| (0.125, 0.125, −0.375) | 3.2788 | 3.4577 | 3.9594 | 4.4350 | 5.4355 |
| (0.125, 0.25, −0.375) | 3.2523 | 3.4940 | 3.9676 | 4.4405 | 5.4152 |
| (0, 0.125, −0.375) | 3.2796 | 3.4192 | 3.9512 | 4.4424 | 5.5623 |
| (0.25, 0.25, −0.375) | 3.2806 | 3.5454 | 3.9795 | 4.4451 | 5.3934 |
| (0, 0, 0.375) | 3.3333 | 3.3907 | 3.9460 | 4.4469 | 5.6693 |
| (0, 0.25, −0.375) | 3.2389 | 3.4307 | 3.9577 | 4.4473 | 5.5419 |
| (0.125, −0.25, 0.375) | 3.2593 | 3.3743 | 3.9577 | 4.4547 | 5.6727 |
| (0.125, 0.125, 0.375) | 3.3797 | 3.4083 | 3.9537 | 4.4550 | 5.4521 |
| (0.125, −0.125, 0.375) | 3.2786 | 3.3827 | 3.9524 | 4.4551 | 5.6694 |
| (0, 0.125, 0.375) | 3.3507 | 3.3771 | 3.9494 | 4.4553 | 5.5757 |
| (0.125, −0.375, 0.375) | 3.2720 | 3.3948 | 3.9589 | 4.4573 | 5.6436 |
| (0.125, 0.25, 0.375) | 3.3896 | 3.4344 | 3.9595 | 4.4590 | 5.4143 |
| (0.125, 0.375, −0.375) | 3.2608 | 3.4874 | 3.9592 | 4.4600 | 5.4866 |
| (0, 0.375, −0.375) | 3.2532 | 3.4163 | 3.9538 | 4.4607 | 5.5828 |
| (0.125, 0.5, 0.375) | 3.3018 | 3.4443 | 3.9608 | 4.4634 | 5.5738 |
| (0.25, −0.25, 0.375) | 3.2954 | 3.3650 | 3.9556 | 4.4634 | 5.7153 |
| (0.25, 0.25, 0.375) | 3.4352 | 3.4787 | 3.9648 | 4.4643 | 5.3678 |
| (0.25, −0.375, 0.375) | 3.3397 | 3.4169 | 3.9625 | 4.4647 | 5.6662 |
| (0.125, 0.375, 0.375) | 3.3578 | 3.4585 | 3.9617 | 4.4650 | 5.4723 |
| (0, 0.25, 0.375) | 3.3304 | 3.3921 | 3.9537 | 4.4654 | 5.5356 |
| (0.25, 0.375, −0.375) | 3.3086 | 3.5622 | 3.9744 | 4.4654 | 5.4688 |
| (0.125, −0.25, −0.375) | 3.2800 | 3.3721 | 3.9519 | 4.4681 | 5.6306 |
| (0, 0.5, 0.375) | 3.2557 | 3.4243 | 3.9496 | 4.4723 | 5.6084 |
| (0.375, 0.375, −0.375) | 3.3766 | 3.6033 | 3.9820 | 4.4861 | 5.5427 |
| (0.5, 0.5, 0.375) | 3.4857 | 3.5911 | 3.9819 | 4.5204 | 5.7494 |
| (0, 0.375, 0.375) | 3.2837 | 3.4218 | 3.9520 | 4.4734 | 5.5735 |
| (0.25, 0.5, 0.375) | 3.4025 | 3.4832 | 3.9690 | 4.4751 | 5.5477 |
| (0.25, 0.375, 0.375) | 3.4470 | 3.5033 | 3.9681 | 4.4764 | 5.4245 |
| (0.125, 0.5, −0.375) | 3.2752 | 3.4444 | 3.9460 | 4.4771 | 5.5888 |
| (0.25, −0.375, −0.375) | 3.3223 | 3.4257 | 3.9518 | 4.4773 | 5.7033 |
| (0.125, −0.375, −0.375) | 3.2705 | 3.4032 | 3.9458 | 4.4782 | 5.6318 |
| (0.375, 0.5, 0.375) | 3.4888 | 3.5377 | 3.9761 | 4.5068 | 5.6146 |
| (0.375, 0.5, −0.375) | 3.4184 | 3.5776 | 3.9755 | 4.5022 | 5.6766 |
| (0.375, 0.375, 0.375) | 3.5208 | 3.5237 | 3.9732 | 4.5016 | 5.4817 |
| (0.25, 0.5, −0.375) | 3.3320 | 3.5125 | 3.9582 | 4.4822 | 5.6039 |
| (0.375, −0.375, 0.375) | 3.4070 | 3.4897 | 3.9665 | 4.4890 | 5.7524 |
| (0.125, 0.125, −0.312) | 3.2715 | 3.4683 | 3.8854 | 4.5140 | 5.4542 |
| (0, 0.125, −0.312) | 3.2647 | 3.4354 | 3.8711 | 4.5213 | 5.5744 |
| (0.125, 0.25, −0.312) | 3.2237 | 3.5019 | 3.8968 | 4.5229 | 5.4390 |
| (0, 0, 0.312) | 3.3283 | 3.4096 | 3.8626 | 4.5267 | 5.6772 |
| (0, 0.25, −0.312) | 3.1979 | 3.4406 | 3.8802 | 4.5296 | 5.5564 |
| (0.25, 0.25, −0.312) | 3.2470 | 3.5512 | 3.9102 | 4.5306 | 5.4258 |
| (0.125, −0.125, 0.312) | 3.2476 | 3.4012 | 3.8700 | 4.5374 | 5.6714 |
| (0, 0.125, 0.312) | 3.3344 | 3.4011 | 3.8668 | 4.5395 | 5.5913 |
| (0.125, −0.25, 0.312) | 3.2167 | 3.3808 | 3.8767 | 4.5395 | 5.6902 |
| (0.125, 0.125, 0.312) | 3.3926 | 3.4065 | 3.8745 | 4.5433 | 5.4784 |
| (0.125, 0.375, −0.312) | 3.2066 | 3.4888 | 3.8859 | 4.5484 | 5.5111 |
| (0.125, −0.375, 0.312) | 3.2391 | 3.3857 | 3.8766 | 4.5484 | 5.6559 |
| (0, 0.375, −0.312) | 3.2107 | 3.4116 | 3.8750 | 4.5500 | 5.5940 |
| (0.125, 0.25, 0.312) | 3.3893 | 3.4310 | 3.8825 | 4.5515 | 5.4366 |
| (0.25, −0.25, 0.312) | 3.2539 | 3.3673 | 3.8742 | 4.5518 | 5.7332 |
| (0.375, 0.375, −0.312) | 3.3169 | 3.6089 | 3.9004 | 4.5813 | 5.5737 |
| (0.25, 0.375, −0.312) | 3.2518 | 3.5660 | 3.9003 | 4.5558 | 5.5025 |
| (0, 0.25, 0.312) | 3.3071 | 3.4037 | 3.8727 | 4.5555 | 5.5459 |
| (0.125, −0.25, −0.312) | 3.2449 | 3.3794 | 3.8702 | 4.5559 | 5.6342 |
| (0.25, −0.375, 0.312) | 3.3026 | 3.4162 | 3.8786 | 4.5581 | 5.6772 |
| (0.25, 0.25, 0.312) | 3.4426 | 3.4623 | 3.8894 | 4.5589 | 5.3876 |
| (0.125, 0.5, 0.312) | 3.2760 | 3.4353 | 3.8773 | 4.5607 | 5.5859 |
| (0.125, 0.375, 0.312) | 3.3398 | 3.4539 | 3.8815 | 4.5621 | 5.4895 |
| (0.5, 0.5, 0.312) | 3.4340 | 3.6022 | 3.8902 | 4.6226 | 5.7440 |
| (0.375, 0.5, −0.312) | 3.3639 | 3.5843 | 3.8888 | 4.6002 | 5.7012 |
| (0.25, 0.375, 0.312) | 3.4325 | 3.4964 | 3.8881 | 4.5747 | 5.4387 |
| (0.375, 0.375, 0.312) | 3.4776 | 3.5405 | 3.8881 | 4.6027 | 5.4881 |
| (0.375, 0.5, 0.312) | 3.4434 | 3.5497 | 3.8870 | 4.6082 | 5.6155 |
| (0, 0.5, 0.312) | 3.2277 | 3.4110 | 3.8675 | 4.5676 | 5.6128 |
| (0, 0.375, 0.312) | 3.2586 | 3.4172 | 3.8697 | 4.5690 | 5.5789 |
| (0.25, −0.375, −0.312) | 3.2806 | 3.4249 | 3.8706 | 4.5694 | 5.7305 |
| (0.125, 0.5, −0.312) | 3.2348 | 3.4366 | 3.8679 | 4.5699 | 5.6082 |
| (0.25, 0.5, 0.312) | 3.3742 | 3.4806 | 3.8842 | 4.5740 | 5.5573 |
| (0.125, −0.375, −0.312) | 3.2397 | 3.3955 | 3.8648 | 4.5708 | 5.6407 |
| (0.375, −0.375, 0.312) | 3.3603 | 3.4971 | 3.8802 | 4.5855 | 5.7567 |
| (0.25, 0.5, −0.312) | 3.2799 | 3.5135 | 3.8792 | 4.5754 | 5.6371 |
| (0.125, 0.125, −0.25) | 3.2728 | 3.4776 | 3.8230 | 4.5852 | 5.4828 |
| (0, 0.125, −0.25) | 3.2561 | 3.4498 | 3.8020 | 4.5909 | 5.5932 |
| (0, 0, 0.25) | 3.3264 | 3.4276 | 3.7899 | 4.5958 | 5.6896 |
| (0.125, 0.25, −0.25) | 3.2097 | 3.5070 | 3.8381 | 4.5981 | 5.4724 |
| (0.25, 0.25, −0.25) | 3.2314 | 3.5541 | 3.8533 | 4.6090 | 5.4683 |

BoltzTraP2 returned 4.1299 eV for the valence band's top and 4.3245 eV for the conduction band's bottom. Their difference is a gap of 0.195 eV, against 0.193 eV in the run that relaxed the cell, which had rVV10 and other settings. A semilocal gap is too narrow, and a hybrid functional widens it by mixing in exact exchange. In the calculation of the optics HSE06 gave 0.40 eV, to two places, so for transport the two sides were moved 0.40 − 0.193 = 0.207 eV further apart. That matters only for carriers that heat excites across it, and leaves the masses as they are.

A series can swing between its points, so 40 further k-points beside the edges were calculated and kept out of the fit:

| k | V1 calculated | V1 fitted | C1 calculated | C1 fitted |
| --- | --- | --- | --- | --- |
| (0.004, −0.009, 0.497) | 4.0673 | 4.0670 | 4.3292 | 4.3295 |
| (−0.02, −0.007, −0.493) | 4.0668 | 4.0661 | 4.3297 | 4.3304 |
| (−0.012, 0.024, 0.482) | 4.0637 | 4.0627 | 4.3330 | 4.3341 |
| (−0.051, 0.044, −0.486) | 4.0660 | 4.0634 | 4.3327 | 4.3352 |
| (0.004, 0.116, 0.497) | 4.0695 | 4.0692 | 4.3296 | 4.3299 |
| (−0.02, 0.119, −0.493) | 4.0694 | 4.0687 | 4.3309 | 4.3316 |
| (−0.012, 0.149, 0.482) | 4.0672 | 4.0662 | 4.3355 | 4.3365 |
| (−0.051, 0.169, −0.486) | 4.0703 | 4.0678 | 4.3349 | 4.3375 |
| (0.129, 0.116, 0.497) | 4.0714 | 4.0712 | 4.3248 | 4.3250 |
| (0.105, 0.119, −0.493) | 4.0703 | 4.0697 | 4.3250 | 4.3256 |
| (0.113, 0.149, 0.482) | 4.0683 | 4.0672 | 4.3294 | 4.3305 |
| (0.074, 0.169, −0.486) | 4.0699 | 4.0677 | 4.3272 | 4.3294 |
| (0.129, 0.241, 0.497) | 4.0774 | 4.0770 | 4.3247 | 4.3250 |
| (0.105, 0.244, −0.493) | 4.0760 | 4.0756 | 4.3256 | 4.3259 |
| (0.113, 0.274, 0.482) | 4.0742 | 4.0731 | 4.3309 | 4.3320 |
| (0.074, 0.294, −0.486) | 4.0745 | 4.0723 | 4.3306 | 4.3328 |
| (0.254, 0.241, 0.497) | 4.0866 | 4.0861 | 4.3259 | 4.3264 |
| (0.23, 0.244, −0.493) | 4.0850 | 4.0836 | 4.3247 | 4.3261 |
| (0.238, 0.274, 0.482) | 4.0832 | 4.0821 | 4.3320 | 4.3331 |
| (0.199, 0.294, −0.486) | 4.0837 | 4.0794 | 4.3278 | 4.3321 |
| (0.254, 0.366, 0.497) | 4.0957 | 4.0957 | 4.3338 | 4.3339 |
| (0.23, 0.369, −0.493) | 4.0919 | 4.0899 | 4.3325 | 4.3346 |
| (0.238, 0.399, 0.482) | 4.0909 | 4.0887 | 4.3385 | 4.3407 |
| (0.199, 0.419, −0.486) | 4.0848 | 4.0803 | 4.3365 | 4.3411 |
| (0.379, 0.366, 0.497) | 4.1126 | 4.1124 | 4.3479 | 4.3481 |
| (0.355, 0.369, −0.493) | 4.1101 | 4.1096 | 4.3454 | 4.3459 |
| (0.363, 0.399, 0.482) | 4.1089 | 4.1087 | 4.3553 | 4.3556 |
| (0.324, 0.419, −0.486) | 4.1065 | 4.1060 | 4.3480 | 4.3484 |
| (0.379, 0.491, 0.497) | 4.1195 | 4.1192 | 4.3557 | 4.3559 |
| (0.355, 0.494, −0.493) | 4.1142 | 4.1138 | 4.3529 | 4.3533 |
| (0.363, −0.476, 0.482) | 4.1108 | 4.1103 | 4.3570 | 4.3574 |
| (0.324, −0.456, −0.486) | 4.1015 | 4.1001 | 4.3498 | 4.3511 |
| (0.379, −0.384, 0.497) | 4.1066 | 4.1072 | 4.3467 | 4.3462 |
| (0.355, −0.381, −0.493) | 4.1018 | 4.1000 | 4.3447 | 4.3464 |
| (0.363, −0.351, 0.482) | 4.0946 | 4.0913 | 4.3465 | 4.3498 |
| (0.324, −0.331, −0.486) | 4.0887 | 4.0830 | 4.3402 | 4.3457 |
| (−0.496, 0.491, 0.497) | 4.1308 | 4.1306 | 4.3656 | 4.3659 |
| (0.48, 0.494, −0.493) | 4.1299 | 4.1294 | 4.3660 | 4.3665 |
| (0.488, −0.476, 0.482) | 4.1251 | 4.1247 | 4.3701 | 4.3705 |
| (0.449, −0.456, −0.486) | 4.1229 | 4.1222 | 4.3650 | 4.3657 |

Over all the bands, weighted by how near each level is to its edge, the root mean square miss is 1.8 meV. The series doesn't overshoot the calculated edges.

### Valleys and band edges

A valley is a minimum of a band's distance from the gap. Minima with a barrier of under 15 meV between them count as one valley, which is placed at a point of symmetry if it holds one, and its depth is that of its lowest point. These lie within 0.3 eV of their edge. Copies are those that symmetry makes, less any that are joined in that way, and more copies or bands hold more carriers at the same energy.

| Carriers | k | Depth (eV) | Copies | Bands |
| --- | --- | --- | --- | --- |
| holes | (0.5, 0.5, 0.5) | 0.000 | 1 | 1 |
| electrons | (0, 0, 0.5) | 0.000 | 1 | 1 |

The highest valence band is 0.47 eV wide among the calculated points, and the lowest conduction band 0.57 eV.

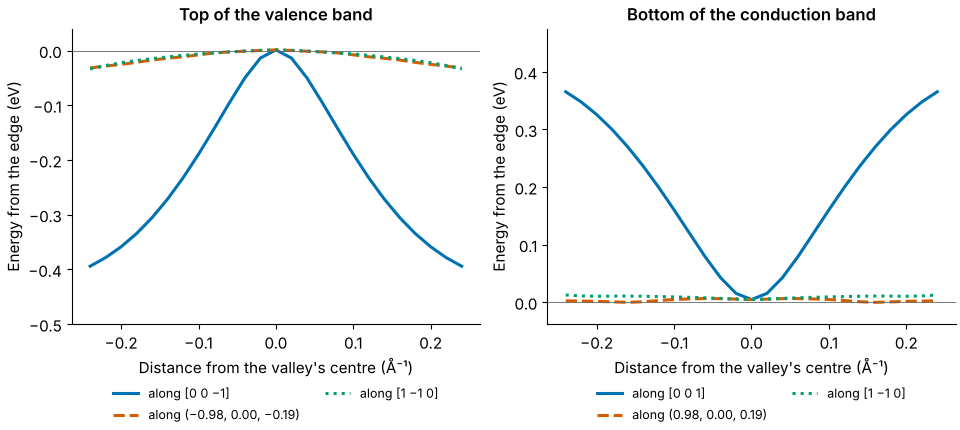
The interpolated bands of Ho2Re3H18 (S1-distorted) near each edge, in r²SCAN, along the three principal axes of that side's conductivity. Thick lines are the band at the edge, and thin ones any of the next three that come into view. The two panels have their own scales.

The band at the holes' edge, in eV from that edge, through k = (0.5, 0.5, 0.5):

| Distance (Å⁻¹) | Along [0 0 −1] | Along (−0.98, 0.00, −0.19) | Along [1 −1 0] |
| --- | --- | --- | --- |
| −0.24 | −0.3942 | −0.0318 | −0.0337 |
| −0.22 | −0.3785 | −0.0284 | −0.0274 |
| −0.20 | −0.3587 | −0.0253 | −0.0222 |
| −0.18 | −0.3345 | −0.0216 | −0.0182 |
| −0.16 | −0.3055 | −0.0173 | −0.0147 |
| −0.14 | −0.2715 | −0.0142 | −0.0117 |
| −0.12 | −0.2328 | −0.0114 | −0.0088 |
| −0.10 | −0.1896 | −0.0079 | −0.0062 |
| −0.08 | −0.1431 | −0.0043 | −0.0045 |
| −0.06 | −0.0953 | −0.0025 | −0.0025 |
| −0.04 | −0.0498 | −0.0013 | −0.0009 |
| −0.02 | −0.0137 | 0.0001 | 0.0003 |
| 0.00 | 0.0011 | 0.0011 | 0.0011 |
| 0.02 | −0.0137 | 0.0001 | 0.0003 |
| 0.04 | −0.0498 | −0.0013 | −0.0009 |
| 0.06 | −0.0953 | −0.0025 | −0.0025 |
| 0.08 | −0.1431 | −0.0043 | −0.0045 |
| 0.10 | −0.1896 | −0.0079 | −0.0062 |
| 0.12 | −0.2328 | −0.0114 | −0.0088 |
| 0.14 | −0.2715 | −0.0142 | −0.0117 |
| 0.16 | −0.3055 | −0.0173 | −0.0147 |
| 0.18 | −0.3345 | −0.0216 | −0.0182 |
| 0.20 | −0.3587 | −0.0253 | −0.0222 |
| 0.22 | −0.3785 | −0.0284 | −0.0274 |
| 0.24 | −0.3942 | −0.0318 | −0.0337 |

Its rise is its mean move away from the gap at ±0.04 Å⁻¹, and a parabola has m/mₑ = 3.81 eV Å² × k² over that rise. These masses are the fitted series' at this one point, and the next section's average over all the warm carriers.

| Along | Rise (meV) | Mass (mₑ) |
| --- | --- | --- |
| [0 0 −1] | 50.90 | 0.12 |
| (−0.98, 0.00, −0.19) | 2.40 | 2.5 |
| [1 −1 0] | 2.00 | 3.0 |

The band at the electrons' edge, in eV from that edge, through k = (0, 0, 0.5):

| Distance (Å⁻¹) | Along [0 0 1] | Along (0.98, 0.00, 0.19) | Along [1 −1 0] |
| --- | --- | --- | --- |
| −0.24 | 0.3655 | 0.0024 | 0.0126 |
| −0.22 | 0.3478 | 0.0020 | 0.0109 |
| −0.20 | 0.3259 | 0.0015 | 0.0103 |
| −0.18 | 0.2999 | 0.0006 | 0.0106 |
| −0.16 | 0.2700 | −0.0002 | 0.0107 |
| −0.14 | 0.2365 | 0.0008 | 0.0104 |
| −0.12 | 0.1997 | 0.0029 | 0.0098 |
| −0.10 | 0.1604 | 0.0047 | 0.0092 |
| −0.08 | 0.1196 | 0.0057 | 0.0085 |
| −0.06 | 0.0792 | 0.0064 | 0.0077 |
| −0.04 | 0.0427 | 0.0062 | 0.0066 |
| −0.02 | 0.0153 | 0.0054 | 0.0054 |
| 0.00 | 0.0046 | 0.0046 | 0.0046 |
| 0.02 | 0.0153 | 0.0054 | 0.0054 |
| 0.04 | 0.0427 | 0.0062 | 0.0066 |
| 0.06 | 0.0792 | 0.0064 | 0.0077 |
| 0.08 | 0.1196 | 0.0057 | 0.0085 |
| 0.10 | 0.1604 | 0.0047 | 0.0092 |
| 0.12 | 0.1997 | 0.0029 | 0.0098 |
| 0.14 | 0.2365 | 0.0008 | 0.0104 |
| 0.16 | 0.2700 | −0.0002 | 0.0107 |
| 0.18 | 0.2999 | 0.0006 | 0.0106 |
| 0.20 | 0.3259 | 0.0015 | 0.0103 |
| 0.22 | 0.3478 | 0.0020 | 0.0109 |
| 0.24 | 0.3655 | 0.0024 | 0.0126 |

Its rises and masses are found in the same way. A rise that is smaller than the fit's miss gives only a rough mass.

| Along | Rise (meV) | Mass (mₑ) |
| --- | --- | --- |
| [0 0 1] | 38.10 | 0.16 |
| (0.98, 0.00, 0.19) | 1.60 | 3.8 |
| [1 −1 0] | 2.00 | 3.0 |

### Effective masses

The mass that counts for conduction averages over every valley and band that the carriers occupy. With one time τ between collisions, σ = ne²τ/m, so the calculated σ/τ and n give the tensor 1/m without any knowledge of τ.

For holes at 300 K, BoltzTraP2 returned these densities and conductivities, with σ/τ in 10¹⁶ S/(m s):

| Fermi level into the band (eV) | Holes per cm³ | xx | xy | xz | yy | yz | zz |
| --- | --- | --- | --- | --- | --- | --- | --- |
| −0.230 | 1.32×10¹⁶ | 0.0098 | 0.0000 | −0.0420 | 0.0016 | 0.0000 | 0.2179 |
| −0.210 | 2.87×10¹⁶ | 0.0212 | 0.0000 | −0.0911 | 0.0034 | 0.0000 | 0.4725 |
| −0.190 | 6.22×10¹⁶ | 0.0460 | 0.0000 | −0.1975 | 0.0074 | 0.0000 | 1.0243 |
| −0.170 | 1.35×10¹⁷ | 0.0998 | 0.0000 | −0.4280 | 0.0160 | 0.0000 | 2.2200 |
| −0.150 | 2.92×10¹⁷ | 0.2161 | 0.0000 | −0.9274 | 0.0346 | 0.0000 | 4.8100 |
| −0.130 | 6.33×10¹⁷ | 0.4680 | 0.0000 | −2.0083 | 0.0749 | 0.0000 | 10.4158 |
| −0.110 | 1.37×10¹⁸ | 1.0118 | 0.0000 | −4.3437 | 0.1617 | 0.0000 | 22.5286 |
| −0.090 | 2.96×10¹⁸ | 2.1812 | 0.0000 | −9.3715 | 0.3473 | 0.0000 | 48.6057 |
| −0.070 | 6.36×10¹⁸ | 4.6731 | 0.0000 | −20.1121 | 0.7382 | 0.0000 | 104.3140 |
| −0.050 | 1.36×10¹⁹ | 9.8856 | 0.0000 | −42.6950 | 1.5357 | 0.0000 | 221.4530 |
| −0.030 | 2.84×10¹⁹ | 20.4040 | 0.0000 | −88.7320 | 3.0632 | 0.0000 | 460.2890 |
| −0.010 | 5.77×10¹⁹ | 40.3271 | 0.0000 | −177.5780 | 5.6663 | 0.0000 | 921.4120 |

Between those rows, the 1.4×10¹⁷ holes per cm³ of a net doping of 10¹⁷ have this σ/τ, in the same unit:

```
    0.1021     0.0000    -0.4383
    0.0000     0.0164     0.0000
   -0.4383     0.0000     2.2731
```

Dividing by ne²/mₑ = 0.3892, also in that unit, gives 1/m in 1/mₑ:

```
    0.262     0.000    -1.126
    0.000     0.042     0.000
   -1.126     0.000     5.840
```

Its principal masses are 0.17 along [0 0 1], 23 along (0.98, 0.00, 0.19) and 24 along [−1 1 0]. The conductivity mass of grains side by side is their harmonic mean, 0.488 mₑ. The Fermi level lies 0.169 eV from the edge, inside the gap, where one parabolic band of free electrons would hold 3.58×10¹⁶ per cm³. The density-of-states mass is therefore (1.38×10¹⁷/3.58×10¹⁶)^(2/3) = 2.46 mₑ.

With four different tenths of the k-points left out of the fit, though never the two at the edges, the conductivity mass is 0.4952, 0.4935, 0.4936 and 0.4946. Its largest change, 0.0069 mₑ, is taken as the error from the sampling.

For electrons at 300 K, BoltzTraP2 returned these densities and conductivities, with σ/τ in 10¹⁶ S/(m s):

| Fermi level into the band (eV) | Electrons per cm³ | xx | xy | xz | yy | yz | zz |
| --- | --- | --- | --- | --- | --- | --- | --- |
| −0.262 | 1.22×10¹⁶ | 0.0078 | 0.0000 | −0.0369 | 0.0004 | 0.0000 | 0.1934 |
| −0.242 | 2.65×10¹⁶ | 0.0170 | 0.0000 | −0.0801 | 0.0009 | 0.0000 | 0.4193 |
| −0.222 | 5.75×10¹⁶ | 0.0368 | 0.0000 | −0.1737 | 0.0019 | 0.0000 | 0.9090 |
| −0.202 | 1.25×10¹⁷ | 0.0797 | 0.0000 | −0.3764 | 0.0041 | 0.0000 | 1.9703 |
| −0.182 | 2.70×10¹⁷ | 0.1727 | 0.0000 | −0.8158 | 0.0090 | 0.0000 | 4.2699 |
| −0.162 | 5.85×10¹⁷ | 0.3742 | 0.0000 | −1.7675 | 0.0194 | 0.0000 | 9.2509 |
| −0.142 | 1.27×10¹⁸ | 0.8102 | 0.0000 | −3.8270 | 0.0420 | 0.0000 | 20.0303 |
| −0.122 | 2.74×10¹⁸ | 1.7519 | 0.0000 | −8.2755 | 0.0906 | 0.0000 | 43.3131 |
| −0.102 | 5.91×10¹⁸ | 3.7769 | 0.0000 | −17.8450 | 0.1948 | 0.0000 | 93.3968 |
| −0.082 | 1.27×10¹⁹ | 8.0922 | 0.0000 | −38.2518 | 0.4150 | 0.0000 | 200.1900 |
| −0.062 | 2.69×10¹⁹ | 17.1140 | 0.0000 | −80.9770 | 0.8669 | 0.0000 | 423.7420 |
| −0.042 | 5.57×10¹⁹ | 35.2582 | 0.0000 | −167.1490 | 1.7422 | 0.0000 | 874.4680 |

Between those rows, the 1.4×10¹⁷ electrons per cm³ of a net doping of 10¹⁷ have this σ/τ, in the same unit:

```
    0.0884     0.0000    -0.4173
    0.0000     0.0046     0.0000
   -0.4173     0.0000     2.1844
```

Dividing by ne²/mₑ = 0.3893, also in that unit, gives 1/m in 1/mₑ:

```
    0.227     0.000    -1.072
    0.000     0.012     0.000
   -1.072     0.000     5.612
```

Its principal masses are 0.17 along [0 0 1], over 30 along (0.98, 0.00, 0.19) and over 30 along [−1 1 0]. The conductivity mass of grains side by side is their harmonic mean, 0.513 mₑ. The Fermi level lies 0.199 eV from the edge, inside the gap, where one parabolic band of free electrons would hold 1.14×10¹⁶ per cm³. The density-of-states mass is therefore (1.38×10¹⁷/1.14×10¹⁶)^(2/3) = 5.27 mₑ.

With four different tenths of the k-points left out of the fit, though never the two at the edges, the conductivity mass is 0.5206, 0.5161, 0.5174 and 0.5233. Its largest change, 0.011 mₑ, is taken as the error from the sampling. BoltzTraP2's four fits and sums, for both carriers, took 86 s on 4 CPUs (AMD EPYC).

Hotter carriers reach further from the edge, where a band is no longer a parabola and other valleys begin:

| Carriers | T (K) | Lightest | Middle | Heaviest | Conductivity mass | Density-of-states mass |
| --- | --- | --- | --- | --- | --- | --- |
| holes | 300 | 0.165 | 22.9 | 23.8 | 0.488 | 2.46 |
| holes | 600 | 0.216 | over 30 | over 30 | 0.645 | 2.70 |
| holes | 900 | 0.280 | over 30 | over 30 | 0.836 | 2.64 |
| electrons | 300 | 0.172 | over 30 | over 30 | 0.513 | 5.27 |
| electrons | 600 | 0.207 | over 30 | over 30 | 0.618 | 4.01 |
| electrons | 900 | 0.251 | over 30 | over 30 | 0.749 | 3.35 |

### The undoped crystal

A band holds carriers as N = 2(m kT/2πħ²)^(3/2) levels at its edge would, with m the density-of-states mass above. Heat then excites nᵢ = √(N_c N_v) exp(−E_g/2kT) of each kind. The gap is 0.195 + 0.207 = 0.402 eV, with the correction from the hybrid HSE06, and is kept at its value for atoms at rest.

| T (K) | N_c (per cm³) | N_v (per cm³) | E_g/2kT | nᵢ (per cm³) | Fermi level above the valence top (eV) |
| --- | --- | --- | --- | --- | --- |
| 300 | 3.04×10²⁰ | 9.69×10¹⁹ | 7.77 | 7.26×10¹⁶ | 0.186 |
| 600 | 5.71×10²⁰ | 3.15×10²⁰ | 3.88 | 8.72×10¹⁸ | 0.185 |
| 900 | 8.01×10²⁰ | 5.58×10²⁰ | 2.59 | 5.02×10¹⁹ | 0.187 |

### Limits

A mass's error bar is its largest change when a tenth of the k-points is left out of the fit. That covers the sampling alone, and not the functional or the model. This is S1 with the Re–Re bonds alternating, as it relaxes at 0 K. The distortion and its gap are held as they are at every temperature, and the temperature at which they go wasn't calculated here. Along (0.98, 0.00, 0.19) and [−1 1 0] the holes' mass is over 3, so their motion that way would be by hopping, and band transport's values along it aren't to be believed. Along (0.98, 0.00, 0.19) and [−1 1 0] the electrons' mass is over 3, so their motion that way would be by hopping, and band transport's values along it aren't to be believed. Heat excites so many carriers across this gap that a net doping of 10¹⁷ means 1.4×10¹⁷ holes or 1.4×10¹⁷ electrons per cm³ at 300 K, and the masses are for those. Spin–orbit coupling is left out of S1-distorted, though heavy elements make up much of a band edge in the run that relaxed the cell, so that side's mass is uncertain. The 4f electrons are held in the core, so their levels and moments, which may trap or scatter carriers, are left out. No Boltzmann mobility is given. The least direct gap is under 0.5 eV in the r²SCAN+rVV10 run that relaxed the cell, so the lightest mass is probably too small. Whether the crystal can be doped is a question for its defects.
